# Simulated properties of Co12PbO19, polymorph S3

The nominal charges in Co12PbO19 are Co +3, Pb +2 and O -2. A structure search gave the polymorphs and their orderings their names. “The learned potential” is the interatomic potential of that search. Our DFT code, like VASP, is a plane-wave DFT code. These logs supplement a report on the compound, whose other calculations supply the inputs that aren't derived here.

S3, an ordered state, as partly relaxed in r²SCAN+rVV10 with no U, in fractional coordinates:
Cm; a 9.749, b 5.607, c 22.270, α 90.0, β 96.1, γ 90.0
Co 4b 0.142 0.750 0.085
Co 4b 0.363 0.751 0.600
Co 2a 0.326 0.000 0.813
Co 2a 0.277 0.500 0.296
Co 2a 0.346 0.500 0.893
Co 4b 0.076 0.250 0.813
Co 4b 0.029 0.749 0.296
Co 2a 0.260 0.000 0.217
Co 2a 0.129 0.000 0.680
Co 2a 0.411 0.500 0.164
Co 2a 0.392 0.000 0.085
Co 2a 0.468 0.000 0.707
Co 2a 0.373 0.500 0.006
Co 2a 0.168 0.500 0.481
Co 2a 0.307 0.500 0.733
Co 2a 0.085 0.500 0.190
Co 2a 0.085 0.000 0.517
Co 2a 0.464 0.500 0.399
Co 2a 0.026 0.500 0.949
Co 2a 0.110 0.500 0.601
Pb 2a 0.313 0.000 0.415
Pb 2a 0.193 0.000 0.949
O 4b 0.190 0.266 0.553
O 2a 0.048 0.500 0.040
O 2a 0.435 0.500 0.560
O 4b 0.431 0.717 0.949
O 2a 0.056 0.000 0.042
O 4b 0.031 0.278 0.652
O 2a 0.237 0.000 0.130
O 2a 0.435 0.000 0.558
O 4b 0.054 0.218 0.455
O 2a 0.215 0.500 0.949
O 2a 0.434 0.500 0.250
O 4b 0.406 0.223 0.762
O 2a 0.012 0.000 0.856
O 2a 0.105 0.000 0.346
O 4b 0.497 0.224 0.135
O 2a 0.306 0.000 0.651
O 4b 0.294 0.237 0.042
O 2a 0.220 0.500 0.135
O 2a 0.310 0.500 0.441
O 2a 0.450 0.000 0.245
O 2a 0.149 0.000 0.767
O 4b 0.174 0.276 0.245
O 2a 0.130 0.500 0.762
O 2a 0.121 0.500 0.337
O 4b 0.382 0.726 0.344
O 4b 0.249 0.763 0.856
O 2a 0.004 0.500 0.859
O 2a 0.288 0.500 0.646
Co has 4 to 6 O at 1.73–2.06 Å; Pb has 3 or 12 O at 2.36–2.83 Å (uncounted ones from 2.87).
By those neighbours, the Co polyhedra share corners, edges and faces with one another and form a three-dimensional network; the Pb polyhedra share corners with one another and form isolated groups and sheets. All the bonds between cations and anions together form a three-dimensional network.

A calculation below may use another cell or other axes, or relax the structure again.

## Magnetism of Co12PbO19, polymorph S3

These runs look for the magnetic ground state. They fix a Hubbard U, try several fillings of the open shells, and go on to compare spin orders where there are any to compare.

Starting structure, polymorph S3, from a relaxation in r²SCAN+rVV10 that didn't meet its tolerances
atoms  volume (Å³ an atom)
64     9.456

Our DFT code, linear response in r²SCAN+U, polymorph S3, in a first state, with U in = Co 4.0 eV, cell repeated 1×1×1
Crystal: 64 atoms, lattice volume = 605.201 Å³
Co (atom 38 and its equivalents): n₀ = 6.8508, χ₀ = -0.2558 eV⁻¹, χ = -0.0999 eV⁻¹, U = 6.089 eV
Co (atom 39 and its equivalents): n₀ = 7.0770, χ₀ = -0.3596 eV⁻¹, χ = -0.0903 eV⁻¹, U = 8.286 eV
Co (atom 40 and its equivalents): n₀ = 7.0906, χ₀ = -0.3866 eV⁻¹, χ = -0.0903 eV⁻¹, U = 8.479 eV
Co (atom 41 and its equivalents): n₀ = 6.8406, χ₀ = -0.2299 eV⁻¹, χ = -0.0979 eV⁻¹, U = 5.848 eV
Co (atom 42 and its equivalents): n₀ = 6.8161, χ₀ = -0.2458 eV⁻¹, χ = -0.0985 eV⁻¹, U = 6.069 eV
Co (atom 43 and its equivalents): n₀ = 7.0942, χ₀ = -0.3579 eV⁻¹, χ = -0.0904 eV⁻¹, U = 8.255 eV
Co (atom 44 and its equivalents): n₀ = 6.8463, χ₀ = -0.2315 eV⁻¹, χ = -0.0991 eV⁻¹, U = 5.766 eV
Co (atom 45 and its equivalents): n₀ = 7.1958, χ₀ = -0.0982 eV⁻¹, χ = -0.0592 eV⁻¹, U = 6.679 eV
(the other sites' lines are left out, though they count in each element's mean)

Our DFT code, linear response in r²SCAN+U, polymorph S3, in the lowest state of the search below, with U in = Co 6.53 eV, cell repeated 1×1×1
Crystal: 64 atoms, lattice volume = 605.201 Å³
Co (atom 38 and its equivalents): n₀ = 7.1815, χ₀ = -0.2435 eV⁻¹, χ = -0.0951 eV⁻¹, U = 6.402 eV
Co (atom 39 and its equivalents): n₀ = 7.1568, χ₀ = -0.2425 eV⁻¹, χ = -0.0968 eV⁻¹, U = 6.201 eV
Co (atom 40 and its equivalents): n₀ = 7.1755, χ₀ = -0.2434 eV⁻¹, χ = -0.0957 eV⁻¹, U = 6.334 eV
Co (atom 41 and its equivalents): n₀ = 7.1754, χ₀ = -0.2377 eV⁻¹, χ = -0.0961 eV⁻¹, U = 6.199 eV
Co (atom 42 and its equivalents): n₀ = 7.1666, χ₀ = -0.2510 eV⁻¹, χ = -0.0959 eV⁻¹, U = 6.445 eV
Co (atom 43 and its equivalents): n₀ = 7.1787, χ₀ = -0.2433 eV⁻¹, χ = -0.0954 eV⁻¹, U = 6.367 eV
Co (atom 44 and its equivalents): n₀ = 7.1776, χ₀ = -0.2393 eV⁻¹, χ = -0.0961 eV⁻¹, U = 6.224 eV
Co (atom 45 and its equivalents): n₀ = 7.1694, χ₀ = -0.0639 eV⁻¹, χ = -0.0451 eV⁻¹, U = 6.493 eV
(the other sites' lines are left out, though they count in each element's mean)



Occupation-matrix control in r²SCAN+U, polymorph S3, Co with 6 electrons on fourteen of the cell's many Co ions, over which the whole cell's energy is shared, while the others start as they last ended: 9 of 9 starts converged (the shell has 5 high-spin fillings), and the lowest 9 are listed
start                         above lowest (eV an ion)  gap (eV)  moments (μB)
↑ z2 yz xy, ↓ z2 yz xy        0.0000                    0.00      O |m| 0.00 to 0.61 Co |m| 0.04 to 2.50
↑ xz yz xy, ↓ xz yz xy        0.0389                    0.00      O |m| 0.02 to 0.61 Co |m| 0.01 to 2.50
↑ z2 xz yz xy, ↓ yz xy        0.1270                    0.00      O |m| 0.08 to 0.50 Co |m| 2.01 to 2.61
↑ z2 xz yz xy, ↓ xz xy        0.1270                    0.00      O |m| 0.08 to 0.50 Co |m| 2.01 to 2.61
↑ z2 xz yz x2-y2 xy, ↓ xz     0.4137                    0.00      O |m| 0.01 to 0.66 Co |m| 0.08 to 3.08
↑ z2 xz yz x2-y2 xy, ↓ yz     0.4708                    0.00      O |m| 0.01 to 0.66 Co |m| 2.03 to 3.08
↑ z2 xz yz x2-y2 xy, ↓ xy     0.4733                    0.00      O |m| 0.02 to 0.45 Co |m| 2.04 to 3.07
↑ z2 xz yz x2-y2 xy, ↓ x2-y2  0.5866                    0.00      O |m| 0.00 to 0.66 Co |m| 2.01 to 3.20
↑ z2 xz yz x2-y2 xy, ↓ z2     0.6958                    0.00      O |m| 0.02 to 0.47 Co |m| 2.04 to 3.30

Occupation-matrix control in r²SCAN+U, polymorph S3, Co with 7 electrons on ten of the cell's many Co ions, over which the whole cell's energy is shared, while the others start as they last ended: 12 of 12 starts converged (the shell has 10 high-spin fillings), and the lowest 10 are listed
start                            above lowest (eV an ion)  gap (eV)  moments (μB)
↑ z2 xz yz x2-y2 xy, ↓ xz xy     0.0000                    0.00      O |m| 0.01 to 0.65 Co |m| 0.08 to 3.07
↑ z2 xz yz x2-y2 xy, ↓ xz yz     0.0003                    0.00      O |m| 0.01 to 0.64 Co |m| 0.08 to 3.06
↑ z2 xz yz x2-y2 xy, ↓ yz xy     0.0003                    0.00      O |m| 0.01 to 0.64 Co |m| 0.08 to 3.06
↑ z2 xz yz x2-y2 xy, ↓ xz x2-y2  0.1796                    0.00      O |m| 0.01 to 0.46 Co |m| 0.04 to 3.05
↑ z2 xz yz x2-y2 xy, ↓ yz x2-y2  0.1796                    0.00      O |m| 0.01 to 0.46 Co |m| 0.04 to 3.05
↑ z2 xz yz x2-y2 xy, ↓ z2 xy     0.1796                    0.00      O |m| 0.01 to 0.46 Co |m| 0.04 to 3.05
↑ z2 xz yz x2-y2 xy, ↓ z2 xz     0.2231                    0.00      O |m| 0.11 to 0.47 Co |m| 0.05 to 3.05
↑ z2 xz yz x2-y2 xy, ↓ z2 yz     0.2231                    0.00      O |m| 0.11 to 0.47 Co |m| 0.05 to 3.05
↑ z2 xz yz x2-y2 xy, ↓ x2-y2 xy  0.2231                    0.00      O |m| 0.11 to 0.47 Co |m| 0.05 to 3.05
↑ z2 xz yz x2-y2 xy, ↓ z2 x2-y2  0.2231                    0.00      O |m| 0.11 to 0.47 Co |m| 0.05 to 3.05

The routes to the ground state at that U, polymorph S3. Each is named for its start, which the run is free to leave. The fillings tried have the nominal charge's count of electrons, or one within an electron of it. Where none of them beat the state that the search began with, an element's lowest filling is that state's
route                          E (eV)         gap (eV)  moments (μB)
lowest of all                  -168518.72328  0.0       O |m| 0.00 to 0.37 Co |m| 0.02 to 2.51
each element's lowest filling  -168517.78289  0.0       O |m| 0.00 to 0.47 Co |m| 0.03 to 2.50
Our code's search              -168518.72328  0.0       O |m| 0.00 to 0.37 Co |m| 0.02 to 2.51
U-ramping                      not converged            none

Unlike fillings after relaxation of the cell and atoms in r²SCAN+U+D4, polymorph S3. The spin orders are calculated on filling 2
state      atoms  volume (Å³ an atom)  space group  E (eV)         gap (eV)  moments (μB)
filling 1  64     9.771                P1           -168527.05482  0.185     O |m| 0.00 to 0.74 Co |m| 0.00 to 2.56
filling 2  64     10.554               P1           -168531.54186  0.0       O |m| 0.04 to 0.49 Co |m| 0.08 to 2.63
filling 3  64     9.815                P1           -168527.7665   0.255     O |m| 0.00 to 0.63 Co |m| 0.00 to 2.94

The same in HSE06+D4, polymorph S3
state      E (eV)         gap (eV)  moments (μB)
filling 2  -168344.11341  0.0       O |m| 0.00 to 0.52 Co |m| 0.01 to 2.57
filling 3  -168352.39458  0.0       O |m| 0.00 to 0.60 Co |m| 0.00 to 2.91
filling 1  -168351.66964  0.0       O |m| 0.00 to 0.64 Co |m| 0.00 to 2.50

The primitive cell to which the supercells and wavevectors below refer, and its spins, polymorph S3
a =   0.0033  -5.8334   0.0450  (Å; length 5.834)
b =  -5.0424   2.9195   0.0120  (Å; length 5.827)
c =   2.5960   0.1764 -22.9908  (Å; length 23.138)
element  fractional position   moment (μB)
Co       0.4031 0.2854 0.0849  +2.27
Co       0.8036 0.5700 0.2998  +2.28
Co       0.8348 0.6773 0.8866  +2.26
Co       0.3140 0.0706 0.3001  +2.26
Co       0.2820 0.5281 0.2169  +2.50
Co       0.8163 0.0815 0.3007  +2.28
Co       0.0930 0.2463 0.6796  +2.54
Co       0.9293 0.8320 0.1681  +2.54
Co       0.8988 0.2831 0.0847  +2.30
Co       0.4007 0.7871 0.0847  +2.28
Co       0.4367 0.9169 0.7053  +2.29
Co       0.8743 0.7407 0.0034  +2.18
Co       0.6902 0.3504 0.4766  +2.63
Co       0.7826 0.5977 0.7325  +2.54
Co       0.6056 0.1796 0.1928  +2.26
Co       0.0614 0.1841 0.5268  +2.50
Co       0.0146 0.9589 0.4088  +2.55
Co       0.5216 0.0432 0.9474  +2.37
Co       0.5657 0.2088 0.6014  +2.10
smaller moments, which no order below turns over: Co +0.12, Co +0.12

Collinear spin orders in r²SCAN+U, polymorph S3: the lowest 14 of 22, each against parallel spins in its own supercell (rows of the matrix on the primitive cell)
supercell    spins                                   above parallel (meV a primitive cell)  gap (eV)
100/010/001  ddddddddddddudduudd                     431.016                                0.00
100/010/001  ududdddduuduudduduu                     633.262                                0.00
100/010/001  udddddduuuuudduddud                     981.320                                0.00
100/010/001  uuuuuudduuduudddddd                     1037.166                               0.00
101/011/002  uududuududuuududdduduuuudddduddduduuuu  1120.406                               0.00
100/010/001  dddduduudddududddud                     1120.467                               0.03
100/010/001  dduddudddduddduuudu                     1220.971                               0.00
100/010/001  duuuuuddduuuuduuduu                     1262.260                               0.00
100/010/001  duuuuuduuuuudddudud                     1262.399                               0.00
100/010/001  duuuduuddddududuuuu                     1286.315                               0.00
100/010/001  dudududududduuuuuud                     1370.985                               0.00
100/010/001  dududdddududdduuddd                     1387.067                               0.00
100/010/001  uuduudduududduduudu                     1403.078                               0.00
100/010/001  uuddduudduuduuududd                     1403.375                               0.00

The order that is called the lowest from here on, polymorph S3
uuuuuuuuuuuuuuuuuuu in 100/010/001

Orders of polymorph S3 that are left out of that ranking and of the fit
supercell    spins                                   above parallel (meV a primitive cell)  why
100/010/001  uudddududduduuuddud                     1357.511                               A shell's filling changed, in it or in its cell's parallel start.
100/010/001  uuddduuuuuuudududdu                     1207.671                               A shell's filling changed, in it or in its cell's parallel start.
100/010/001  uduuudduuuudddduuud                     1840.216                               A shell's filling changed, in it or in its cell's parallel start.
100/010/001  ddddudduddduddududu                     1595.839                               A shell's filling changed, in it or in its cell's parallel start.
100/010/001  ddddududdddduduuuud                     1078.799                               A shell's filling changed, in it or in its cell's parallel start.
100/010/001  ddduuududduddduddud                     1108.250                               A shell's filling changed, in it or in its cell's parallel start.
100/010/001  dduudduudduduududuu                     811.420                                A shell's filling changed, in it or in its cell's parallel start.
101/011/002  uuddduuuuuuuddddududduuddddudduuuuudud  1436.579                               A shell's filling changed, in it or in its cell's parallel start.
100/010/001  ududdduuuuduududddd                     675.083                                A shell's filling changed, in it or in its cell's parallel start.
100/010/001  uuuuuuduuuuddduuuuu                     966.422                                A shell's filling changed, in it or in its cell's parallel start.
100/010/001  dddudduudddddddduud                     706.247                                A shell's filling changed, in it or in its cell's parallel start.

Our DFT code, HSE06, polymorph S3, the lowest order, run in supercell 100/010/001
Crystal: 64 atoms, lattice volume = 675.478 Å³
Magnetization: 40.0000 μB (352.0000 up, 312.0000 down)
Absolute magnetization: 48.3470 μB (∫|ρ↑−ρ↓|, with the PAW one-centre terms)
E sigma→0 (E₀):  -168330.657293 eV

Our DFT code, HSE06, polymorph S3, a rival (ddddddddddddudduudd in 100/010/001), run in supercell 100/010/001
Crystal: 64 atoms, lattice volume = 675.478 Å³
Magnetization: -26.0000 μB (319.0000 up, 345.0000 down)
Absolute magnetization: 48.1504 μB (∫|ρ↑−ρ↓|, with the PAW one-centre terms)
E sigma→0 (E₀):  -168330.576791 eV

That rival above the lowest order, polymorph S3. It is the closest among the orders that fit one supercell with the lowest, kept their moments before the hybrid and differ from it in the fitted pairs' alignments. The hybrid's difference is rounded to a hundredth of a meV
functional  meV a primitive cell
r²SCAN+U    431.016
HSE06       80.500

No Monte Carlo for polymorph S3, as the fit doesn't determine the couplings: the nearest pair's is undetermined, or its error is over half of the largest
range of the orders' energies, a spin, over k_B (K): 1.09e+03

The lowest order after its own relaxation in r²SCAN+U+D4, polymorph S3
state         atoms  volume (Å³ an atom)  space group  E (eV)         gap (eV)  moments (μB)
lowest order  64     10.554               P1           -168531.54185  0.0       O |m| 0.04 to 0.49 Co |m| 0.08 to 2.63



Our DFT code, the lowest of the runs with spin–orbit coupling, polymorph S3. Fully relativistic potentials give this energy a zero of its own.
r²SCAN+U gives a shell that isn't half full too little orbital moment, in an f shell by several times, so its orbital and total moments here are unreliable
Magnetization: |M| = 55.2192 μB,  M = (-0.0847, +0.0277, +55.2191) μB
E sigma→0 (E₀):  -168421.898558 eV
--- Hubbard shell moments (per corrected site; Tr N in electrons; μ in μ_B) ---
  shell 0 (Co): Tr N=6.7645  μ_S=(+0.0001, -0.0005, +3.1636)  μ_L=(+0.0073, -0.0136, +0.0545)  μ=(+0.0074, -0.0142, +3.2181)
  shell 1 (Co): Tr N=7.1178  μ_S=(-0.0211, +0.0092, +0.1209)  μ_L=(-0.0004, -0.0021, +0.0012)  μ=(-0.0215, +0.0071, +0.1221)
  shell 2 (Co): Tr N=7.1195  μ_S=(-0.0269, -0.0049, +0.1034)  μ_L=(+0.0040, -0.0004, +0.0023)  μ=(-0.0229, -0.0052, +0.1057)
  shell 3 (Co): Tr N=6.7793  μ_S=(-0.0005, -0.0000, +3.1740)  μ_L=(-0.0028, +0.0028, +0.0765)  μ=(-0.0032, +0.0028, +3.2505)
  shell 4 (Co): Tr N=7.0518  μ_S=(-0.0000, -0.0001, +2.4120)  μ_L=(-0.0002, -0.0003, +0.0763)  μ=(-0.0002, -0.0004, +2.4882)
  (the other shells' lines are left out)

### Limits

An order is the lowest only among the collinear ones that were tried, and on the one state of the open shells that they started from. Any temperature is for classical spins with fitted couplings. For an open f shell that isn't half filled, those leave out the shell's large anisotropy, and the temperature is no prediction.

## Charges and bonding of Co12PbO19 in polymorph S3

It is one ordered structure, in space group Cm.

Bader's analysis divides space at the surfaces across which the electron density has no gradient, so that each nucleus has a basin. The basins were found in the density of all electrons, rebuilt from the projector-augmented waves, with the weights of Yu and Trinkle in critic2. The smooth valence density was then added up in them, since a grid can't resolve the cusps at the nuclei.

The cell has 64 atoms, and these vectors in Å, which fix the axes x, y and z and all fractional coordinates: a₁ = (0.0000, -5.6067, 0.0000); a₂ = (-4.8744, 2.8033, 0.0000); a₃ = (2.3587, 0.0000, -22.1448). The density is that of r²SCAN+rVV10 in VASP at 600 eV, on a 7×7×2 mesh of k-points, and is tabulated on a grid of 96×96×384 points. A Hubbard U − J of 2.3 eV on the d shell of Co is added, as calculated in VASP for this composition, chosen within the range tried to match HSE06's moment, and the structure is kept as it was relaxed, without a U and with the relaxation's own spins. That relaxation ended with no gap. The spins are parallel, as in the relaxation, which need not be the lowest order.

```
       N       E                     dE             d eps       ncg     rms          rms(c)
DAV:   1     0.268736384115E+05    0.26874E+05   -0.24082E+05 66405   0.511E+03
DAV:   2     0.103166351009E+05   -0.16557E+05   -0.15343E+05 63930   0.212E+03
DAV:   3     0.245723915567E+04   -0.78594E+04   -0.73885E+04 79365   0.125E+03
DAV:   4     0.674140834858E+02   -0.23898E+04   -0.22003E+04 98190   0.965E+02
DAV:   5    -0.644136434411E+03   -0.71155E+03   -0.60723E+03101730   0.664E+02
DAV:   6    -0.950433887446E+03   -0.30630E+03   -0.26791E+03 99405   0.426E+02    0.939E+01
DAV:   7    -0.681036127693E+03    0.26940E+03   -0.12034E+03 94995   0.438E+02    0.602E+01
DAV:   8    -0.719381197281E+03   -0.38345E+02   -0.38451E+02103500   0.280E+02    0.728E+01
DAV:   9    -0.703097892043E+03    0.16283E+02   -0.18683E+02 97350   0.191E+02    0.429E+01
DAV:  10    -0.701884051461E+03    0.12138E+01   -0.54282E+01 96900   0.106E+02    0.257E+01
DAV:  11    -0.705050391335E+03   -0.31663E+01   -0.12051E+01 92670   0.641E+01    0.205E+01
DAV:  12    -0.709674433190E+03   -0.46240E+01   -0.86388E+00 84570   0.483E+01    0.206E+01
DAV:  13    -0.713112153684E+03   -0.34377E+01   -0.13072E+01 98640   0.532E+01    0.187E+01
DAV:  14    -0.714586938743E+03   -0.14748E+01   -0.66919E+00101145   0.362E+01    0.111E+01
DAV:  15    -0.714784504633E+03   -0.19757E+00   -0.18808E+00100785   0.281E+01    0.804E+00
DAV:  16    -0.715032436426E+03   -0.24793E+00   -0.14506E+00101295   0.253E+01    0.469E+00
DAV:  17    -0.715430424792E+03   -0.39799E+00   -0.55100E-01103245   0.100E+01    0.387E+00
DAV:  18    -0.715661398058E+03   -0.23097E+00   -0.17535E-01100410   0.809E+00    0.275E+00
DAV:  19    -0.715776997341E+03   -0.11560E+00   -0.16018E-01102300   0.849E+00    0.155E+00
DAV:  20    -0.715807659283E+03   -0.30662E-01   -0.63762E-02101370   0.426E+00    0.104E+00
DAV:  21    -0.715826459195E+03   -0.18800E-01   -0.24372E-02 94290   0.327E+00    0.592E-01
DAV:  22    -0.715834973583E+03   -0.85144E-02   -0.19177E-02102390   0.205E+00    0.385E-01
DAV:  23    -0.715838821913E+03   -0.38483E-02   -0.69132E-03 94665   0.139E+00    0.285E-01
DAV:  24    -0.715841177865E+03   -0.23560E-02   -0.39868E-03 99330   0.135E+00    0.196E-01
DAV:  25    -0.715842888385E+03   -0.17105E-02   -0.19491E-03101130   0.938E-01    0.153E-01
DAV:  26    -0.715844356190E+03   -0.14678E-02   -0.11383E-03 98820   0.673E-01    0.119E-01
DAV:  27    -0.715845785077E+03   -0.14289E-02   -0.81297E-04 85950   0.747E-01    0.958E-02
DAV:  28    -0.715847519267E+03   -0.17342E-02   -0.13283E-03 87180   0.964E-01    0.972E-02
DAV:  29    -0.715849172138E+03   -0.16529E-02   -0.15849E-03 94005   0.103E+00    0.890E-02
DAV:  30    -0.715850722247E+03   -0.15501E-02   -0.16425E-03 95730   0.111E+00    0.762E-02
DAV:  31    -0.715852267473E+03   -0.15452E-02   -0.19243E-03 95895   0.126E+00    0.721E-02
DAV:  32    -0.715853730333E+03   -0.14629E-02   -0.22807E-03 98715   0.140E+00    0.680E-02
DAV:  33    -0.715854716810E+03   -0.98648E-03   -0.15301E-03 96975   0.101E+00    0.576E-02
DAV:  34    -0.715855465797E+03   -0.74899E-03   -0.99043E-04 90840   0.871E-01    0.509E-02
DAV:  35    -0.715856283990E+03   -0.81819E-03   -0.16397E-03 85320   0.120E+00    0.479E-02
DAV:  36    -0.715856875286E+03   -0.59130E-03   -0.14075E-03 99915   0.828E-01    0.437E-02
DAV:  37    -0.715857335410E+03   -0.46012E-03   -0.98399E-04 83145   0.932E-01    0.379E-02
DAV:  38    -0.715857704614E+03   -0.36920E-03   -0.87818E-04 93495   0.688E-01    0.328E-02
DAV:  39    -0.715857955469E+03   -0.25085E-03   -0.66381E-04 79800   0.728E-01    0.277E-02
DAV:  40    -0.715858138571E+03   -0.18310E-03   -0.58534E-04 85065   0.543E-01    0.254E-02
DAV:  41    -0.715858264358E+03   -0.12579E-03   -0.34993E-04 72960   0.346E-01    0.220E-02
DAV:  42    -0.715858365157E+03   -0.10080E-03   -0.25160E-04 60450   0.472E-01    0.196E-02
DAV:  43    -0.715858461459E+03   -0.96302E-04   -0.35338E-04 69990   0.369E-01    0.169E-02
DAV:  44    -0.715858550417E+03   -0.88958E-04   -0.50881E-04 69660   0.207E-01    0.168E-02
DAV:  45    -0.715858585122E+03   -0.34704E-04   -0.17157E-04 52560   0.111E-01    0.161E-02
DAV:  46    -0.715858608519E+03   -0.23398E-04   -0.46554E-05 36270   0.206E-01    0.145E-02
DAV:  47    -0.715858652043E+03   -0.43524E-04   -0.46794E-05 41100   0.183E-01    0.127E-02
DAV:  48    -0.715858686241E+03   -0.34198E-04   -0.15492E-04 54900   0.360E-01    0.140E-02
DAV:  49    -0.715858717501E+03   -0.31260E-04   -0.47472E-05 42210   0.158E-01    0.110E-02
DAV:  50    -0.715858739012E+03   -0.21512E-04   -0.56323E-05 45210   0.224E-01    0.106E-02
DAV:  51    -0.715858765302E+03   -0.26290E-04   -0.62911E-05 46350   0.204E-01    0.928E-03
DAV:  52    -0.715858797959E+03   -0.32656E-04   -0.11679E-04 44985   0.162E-01    0.879E-03
DAV:  53    -0.715858807935E+03   -0.99763E-05   -0.58771E-05 44310   0.203E-01
   1 F= -.71585881E+03 E0= -.71583676E+03  d E =-.440868E-01  mag=    23.9987
```

This is critic2's table, with the atoms in order of atomic number. Volumes are in bohr³, each of 0.14818 Å³. The last column has the valence electrons in each basin, and the columns cp, ncp and mult, which label the sites, aren't used. Nor are Pop and Lap, the sums of the whole density and its Laplacian, which the cusps spoil.

```
* Integrated atomic properties
# Integrable properties 1 to 4
# Id   cp   ncp   Name  Z   mult     Volume            Pop             Lap          electrons
  1    1    1      O    8   --   6.98979642E+01  9.04780343E+00 -1.62365866E-01  7.06692656E+00
  2    2    2      O    8   --   6.51186228E+01  9.04658237E+00  1.13483371E-01  7.05672914E+00
  3    3    3      O    8   --   7.24292916E+01  8.95942841E+00  8.40834646E-02  6.96747371E+00
  4    4    4      O    8   --   6.62690119E+01  9.02602049E+00 -6.71043160E-01  7.04839212E+00
  5    5    5      O    8   --   6.49850476E+01  8.98055530E+00 -1.22356916E-01  6.98764120E+00
  6    6    6      O    8   --   6.54824441E+01  9.06247039E+00  4.18575560E-04  7.07919403E+00
  7    7    7      O    8   --   6.72094362E+01  9.08002195E+00  3.31957178E-01  7.08283501E+00
  8    8    8      O    8   --   7.75520900E+01  8.99468677E+00 -3.79023563E-01  6.99538527E+00
  9    9    9      O    8   --   7.78356737E+01  9.02354578E+00  1.28256314E+00  7.03850723E+00
  10   10   10     O    8   --   6.64395452E+01  9.02775413E+00 -1.70698386E+00  7.05300221E+00
  11   11   11     O    8   --   6.77001744E+01  9.09887492E+00 -5.80516569E-02  7.10321285E+00
  12   12   12     O    8   --   6.61795794E+01  9.07311848E+00 -5.71522425E-02  7.08527338E+00
  13   13   13     O    8   --   6.55378733E+01  9.02432951E+00 -5.21251476E-02  6.99524832E+00
  14   14   14     O    8   --   7.16471789E+01  9.05774184E+00  1.79539938E-01  7.03477595E+00
  15   15   15     O    8   --   6.56415926E+01  9.09641027E+00 -1.59934358E-02  7.08441778E+00
  16   16   16     O    8   --   6.68303265E+01  9.08960258E+00  9.89741509E-02  7.09400567E+00
  17   17   1      O    8   --   6.98980881E+01  9.04780981E+00 -1.10717418E-01  7.06693291E+00
  18   18   17     O    8   --   6.50983152E+01  8.99613058E+00  5.38346345E-01  6.99456851E+00
  19   19   18     O    8   --   6.53769929E+01  9.11014955E+00  4.41048764E-01  7.08483166E+00
  20   20   6      O    8   --   6.54810957E+01  9.06244811E+00  1.12474460E-01  7.07917177E+00
  21   21   19     O    8   --   8.28978956E+01  8.96844973E+00 -2.77328328E+01  6.98831441E+00
  22   22   4      O    8   --   6.62732015E+01  9.02610329E+00 -3.79211319E+00  7.04847481E+00
  23   23   20     O    8   --   6.65766874E+01  9.09018473E+00 -2.03888494E-01  7.08598416E+00
  24   24   21     O    8   --   6.75770273E+01  9.06635955E+00  2.73148504E-01  7.08384353E+00
  25   25   12     O    8   --   6.61782465E+01  9.07309538E+00  9.29389236E-02  7.08525027E+00
  26   26   22     O    8   --   6.69682829E+01  9.09693107E+00 -1.90569857E-01  7.09027414E+00
  27   27   23     O    8   --   6.60002840E+01  9.06831570E+00  2.31651468E-02  7.08361736E+00
  28   28   22     O    8   --   6.69663679E+01  9.09690520E+00 -5.75495850E-01  7.09024829E+00
  29   29   24     O    8   --   7.44134021E+01  8.87440660E+00  2.79832391E-01  6.89336962E+00
  30   30   25     O    8   --   6.95822517E+01  9.03892081E+00 -1.06286280E-01  7.03686527E+00
  31   31   26     O    8   --   6.51400886E+01  9.00987053E+00 -8.91965940E-02  6.99422490E+00
  32   32   27     O    8   --   6.55006247E+01  9.03988394E+00 -7.29100194E-02  7.05789275E+00
  33   33   25     O    8   --   6.95799206E+01  9.03889291E+00  2.78017064E+00  7.03683738E+00
  34   34   26     O    8   --   6.51386375E+01  9.00985367E+00  3.17819688E-01  6.99420803E+00
  35   35   28     O    8   --   6.81266535E+01  9.10635019E+00 -7.48618524E-02  7.11492599E+00
  36   36   15     O    8   --   6.56401364E+01  9.09638664E+00 -2.09818583E-01  7.08439414E+00
  37   37   9      O    8   --   7.78349933E+01  9.02353329E+00  3.11822184E-01  7.03849471E+00
  38   38   17     O    8   --   6.50995690E+01  8.99614546E+00 -3.59762671E-02  6.99458339E+00
  39   39   29     Co   27  --   4.64115859E+01  2.44186726E+01  9.97386931E-03  1.54673071E+01
  40   40   30     Co   27  --   4.68642436E+01  2.46803662E+01  8.64556100E-02  1.54571374E+01
  41   41   31     Co   27  --   4.66437472E+01  2.45862320E+01  5.05756693E-02  1.54665829E+01
  42   42   32     Co   27  --   4.69854110E+01  2.44479293E+01 -4.72263038E-02  1.54729984E+01
  43   43   33     Co   27  --   4.79694973E+01  2.62866646E+01 -7.88147731E-01  1.54464091E+01
  44   44   34     Co   27  --   4.65227831E+01  2.45870850E+01  4.61604250E-02  1.54667381E+01
  45   45   35     Co   27  --   4.71390213E+01  2.50502799E+01  2.78601310E-02  1.54732218E+01
  46   46   36     Co   27  --   6.75650960E+01  2.51912703E+01  6.50943451E-01  1.55747006E+01
  47   47   34     Co   27  --   4.65207486E+01  2.45870544E+01  6.59554686E-02  1.54667074E+01
  48   48   35     Co   27  --   4.71361074E+01  2.50502334E+01 -1.35796391E-01  1.54731753E+01
  49   49   37     Co   27  --   6.75814143E+01  2.50156257E+01 -1.19551352E-01  1.55908506E+01
  50   50   38     Co   27  --   6.67144534E+01  2.52784496E+01  3.14170011E-01  1.55759236E+01
  51   51   30     Co   27  --   4.68660629E+01  2.46803904E+01 -6.24562377E-02  1.54571616E+01
  52   52   29     Co   27  --   4.64135886E+01  2.44187028E+01  6.18182311E-02  1.54673373E+01
  53   53   39     Co   27  --   4.63461097E+01  2.44213426E+01 -2.56847885E-01  1.54646123E+01
  54   54   40     Co   27  --   4.73929763E+01  2.50338740E+01 -6.18177115E-02  1.54921042E+01
  55   55   41     Co   27  --   4.78049695E+01  2.51519977E+01 -6.92772490E-01  1.54460901E+01
  56   56   42     Co   27  --   5.84195842E+01  2.59437404E+01 -1.08062714E+00  1.53426419E+01
  57   57   43     Co   27  --   6.75960502E+01  2.46640239E+01  2.86440271E-01  1.55846568E+01
  58   58   44     Co   27  --   4.69922452E+01  2.59841227E+01 -2.92301938E-04  1.54903434E+01
  59   59   45     Co   27  --   5.48281635E+01  2.45122346E+01  1.33580743E-02  1.53433301E+01
  60   60   46     Co   27  --   4.61727618E+01  2.49537575E+01  1.95700429E+00  1.54596117E+01
  61   61   47     Co   27  --   5.33707136E+01  2.43317406E+01  5.02883652E-01  1.53070759E+01
  62   62   48     Co   27  --   4.72249585E+01  2.51940478E+01  1.84782224E-02  1.54938050E+01
  63   63   49     Pb   82  --   1.38177471E+02  8.30384389E+01  2.25952415E+01  1.45185174E+01
  64   64   50     Pb   82  --   1.14333044E+02  7.72107190E+01  5.71619279E+00  1.44006297E+01
------------------------------------------------------------------------------------------------
  Sum                            4.08409742E+03  1.10234507E+03 -3.98614475E-12  6.67999998E+02
```

critic2 took 10.2 s, reading the grids included, with 16 threads (AMD EPYC).

The basins hold 668.000 of the cell's 668 valence electrons, and fill 605.20 of its 605.20 Å³. An atom's charge is the valence count that the calculation gives it, less the electrons N in its basin. Its radius is that of a sphere of the basin's volume.

The moments are sums of VASP's spin density in soft-edged spheres round the atoms, as large as can be without overlapping (radii O 0.78 Å, Co 0.78 Å). They miss the spin between the spheres, so they can lie below VASP's projected moments.

| Site | Atoms | Fractional position | Valence | N | Charge (e) | Volume (Å³) | Radius (Å) | Moment in a sphere (μB) |
| --- | --- | --- | --- | --- | --- | --- | --- | --- |
| Co1 | 2 | 0.392 0.284 0.085 | 17 | 15.467 | +1.533 | 6.88 | 1.18 | +0.02, +0.02 |
| Co2 | 2 | 0.611 0.725 0.600 | 17 | 15.457 | +1.543 | 6.94 | 1.18 | +0.08, +0.08 |
| Co3 | 1 | 0.326 0.653 0.813 | 17 | 15.467 | +1.533 | 6.91 | 1.18 | +0.02 |
| Co4 | 1 | 0.777 0.554 0.296 | 17 | 15.473 | +1.527 | 6.96 | 1.18 | +0.08 |
| Co5 | 1 | 0.846 0.691 0.893 | 17 | 15.446 | +1.554 | 7.11 | 1.19 | +0.08 |
| Co6 | 2 | 0.826 0.153 0.813 | 17 | 15.467 | +1.533 | 6.89 | 1.18 | +0.02, +0.02 |
| Co7 | 2 | 0.280 0.059 0.296 | 17 | 15.473 | +1.527 | 6.99 | 1.19 | +0.10, +0.10 |
| Co8 | 1 | 0.260 0.519 0.217 | 17 | 15.575 | +1.425 | 10.01 | 1.34 | +2.39 |
| Co9 | 1 | 0.129 0.259 0.680 | 17 | 15.591 | +1.409 | 10.01 | 1.34 | +2.37 |
| Co10 | 1 | 0.911 0.822 0.164 | 17 | 15.576 | +1.424 | 9.89 | 1.33 | +2.39 |
| Co11 | 1 | 0.392 0.784 0.085 | 17 | 15.465 | +1.535 | 6.87 | 1.18 | +0.02 |
| Co12 | 1 | 0.468 0.936 0.707 | 17 | 15.492 | +1.508 | 7.02 | 1.19 | +0.04 |
| Co13 | 1 | 0.873 0.745 0.006 | 17 | 15.446 | +1.554 | 7.08 | 1.19 | +0.08 |
| Co14 | 1 | 0.668 0.336 0.481 | 17 | 15.343 | +1.657 | 8.66 | 1.27 | +2.75 |
| Co15 | 1 | 0.807 0.614 0.733 | 17 | 15.585 | +1.415 | 10.02 | 1.34 | +2.38 |
| Co16 | 1 | 0.585 0.171 0.190 | 17 | 15.490 | +1.510 | 6.96 | 1.18 | +0.05 |
| Co17 | 1 | 0.085 0.171 0.517 | 17 | 15.343 | +1.657 | 8.12 | 1.25 | +2.25 |
| Co18 | 1 | 0.964 0.929 0.399 | 17 | 15.460 | +1.540 | 6.84 | 1.18 | +0.15 |
| Co19 | 1 | 0.526 0.052 0.949 | 17 | 15.307 | +1.693 | 7.91 | 1.24 | +2.81 |
| Co20 | 1 | 0.610 0.219 0.601 | 17 | 15.494 | +1.506 | 7.00 | 1.19 | +0.02 |
| Pb1 | 1 | 0.313 0.626 0.415 | 16 | 14.518 | +1.482 | 20.48 | 1.70 | +0.01 |
| Pb2 | 1 | 0.193 0.386 0.949 | 16 | 14.401 | +1.599 | 16.94 | 1.59 | 0.00 |
| O1 | 2 | 0.925 0.381 0.553 | 6 | 7.067 | -1.067 | 10.36 | 1.35 | +0.06, +0.06 |
| O2 | 1 | 0.548 0.096 0.040 | 6 | 7.057 | -1.057 | 9.65 | 1.32 | +0.08 |
| O3 | 1 | 0.935 0.870 0.560 | 6 | 6.968 | -0.968 | 10.73 | 1.37 | +0.34 |
| O4 | 2 | 0.714 0.861 0.949 | 6 | 7.048 | -1.048 | 9.82 | 1.33 | +0.15, +0.15 |
| O5 | 1 | 0.056 0.113 0.042 | 6 | 6.988 | -0.988 | 9.63 | 1.32 | 0.00 |
| O6 | 2 | 0.752 0.061 0.652 | 6 | 7.079 | -1.079 | 9.70 | 1.32 | +0.04, +0.04 |
| O7 | 1 | 0.237 0.474 0.130 | 6 | 7.083 | -1.083 | 9.96 | 1.33 | +0.04 |
| O8 | 1 | 0.435 0.870 0.558 | 6 | 6.995 | -0.995 | 11.49 | 1.40 | +0.02 |
| O9 | 2 | 0.836 0.109 0.455 | 6 | 7.038 | -1.038 | 11.53 | 1.40 | +0.12, +0.12 |
| O10 | 1 | 0.715 0.430 0.949 | 6 | 7.053 | -1.053 | 9.85 | 1.33 | +0.18 |
| O11 | 1 | 0.934 0.868 0.250 | 6 | 7.103 | -1.103 | 10.03 | 1.34 | +0.08 |
| O12 | 2 | 0.183 0.813 0.762 | 6 | 7.085 | -1.085 | 9.81 | 1.33 | +0.04, +0.04 |
| O13 | 1 | 0.012 0.024 0.856 | 6 | 6.995 | -0.995 | 9.71 | 1.32 | 0.00 |
| O14 | 1 | 0.105 0.211 0.346 | 6 | 7.035 | -1.035 | 10.62 | 1.36 | +0.03 |
| O15 | 2 | 0.273 0.994 0.135 | 6 | 7.084 | -1.084 | 9.73 | 1.32 | +0.04, +0.04 |
| O16 | 1 | 0.306 0.612 0.651 | 6 | 7.094 | -1.094 | 9.90 | 1.33 | +0.05 |
| O17 | 2 | 0.057 0.588 0.042 | 6 | 6.995 | -0.995 | 9.65 | 1.32 | 0.00, 0.00 |
| O18 | 1 | 0.720 0.441 0.135 | 6 | 7.085 | -1.085 | 9.69 | 1.32 | +0.04 |
| O19 | 1 | 0.810 0.621 0.441 | 6 | 6.988 | -0.988 | 12.28 | 1.43 | +0.44 |
| O20 | 1 | 0.450 0.901 0.245 | 6 | 7.086 | -1.086 | 9.87 | 1.33 | +0.05 |
| O21 | 1 | 0.149 0.297 0.767 | 6 | 7.084 | -1.084 | 10.01 | 1.34 | +0.04 |
| O22 | 2 | 0.899 0.348 0.245 | 6 | 7.090 | -1.090 | 9.92 | 1.33 | +0.05, +0.05 |
| O23 | 1 | 0.629 0.259 0.762 | 6 | 7.084 | -1.084 | 9.78 | 1.33 | +0.04 |
| O24 | 1 | 0.621 0.242 0.337 | 6 | 6.893 | -0.893 | 11.03 | 1.38 | +0.17 |
| O25 | 2 | 0.656 0.765 0.344 | 6 | 7.037 | -1.037 | 10.31 | 1.35 | +0.01, +0.01 |
| O26 | 2 | 0.486 0.498 0.856 | 6 | 6.994 | -0.994 | 9.65 | 1.32 | 0.00, 0.00 |
| O27 | 1 | 0.504 0.008 0.859 | 6 | 7.058 | -1.058 | 9.71 | 1.32 | +0.08 |
| O28 | 1 | 0.788 0.577 0.646 | 6 | 7.115 | -1.115 | 10.10 | 1.34 | +0.05 |

For an error bar the charges were found again in r²SCAN+U with lighter settings: 500 eV, a 2×2×1 mesh, a grid of 80×80×320 points and no rVV10.

```
* Integrated atomic properties
# Integrable properties 1 to 4
# Id   cp   ncp   Name  Z   mult     Volume            Pop             Lap          electrons
  1    1    1      O    8   --   6.99003321E+01  9.06616662E+00 -7.77099866E-01  7.06544840E+00
  2    2    2      O    8   --   6.51054969E+01  9.04201195E+00 -4.34140330E-01  7.05386178E+00
  3    3    3      O    8   --   7.21870689E+01  8.92613127E+00  1.40903196E+00  6.95411354E+00
  4    4    4      O    8   --   6.63888438E+01  9.09999336E+00  5.20076863E+00  7.04669213E+00
  5    5    5      O    8   --   6.49428257E+01  8.94186650E+00  3.40557925E-02  6.98722370E+00
  6    6    6      O    8   --   6.54045736E+01  9.07552278E+00 -5.84361726E-02  7.07366192E+00
  7    7    7      O    8   --   6.71782287E+01  9.14570676E+00  5.80535061E-01  7.08011167E+00
  8    8    8      O    8   --   7.74556868E+01  8.95585112E+00 -4.31343146E+00  6.99009482E+00
  9    9    9      O    8   --   7.77465063E+01  9.00899149E+00  1.10109716E+00  7.03337691E+00
  10   10   10     O    8   --   6.59933292E+01  9.03412314E+00 -6.06635742E+00  7.04148157E+00
  11   11   11     O    8   --   6.76163495E+01  9.09435186E+00  1.88462537E-01  7.10034669E+00
  12   12   12     O    8   --   6.61443937E+01  9.10341210E+00 -4.51720783E-01  7.08215345E+00
  13   13   13     O    8   --   6.55032594E+01  9.16147156E+00 -3.57509566E-02  6.99448089E+00
  14   14   14     O    8   --   7.16196635E+01  8.99602971E+00 -1.30597073E-01  7.03150636E+00
  15   15   15     O    8   --   6.56038328E+01  9.04685988E+00 -1.87326145E-01  7.08138972E+00
  16   16   16     O    8   --   6.67604242E+01  9.06051284E+00 -6.53779930E-01  7.09020310E+00
  17   17   1      O    8   --   6.99010898E+01  9.06610285E+00  7.28667200E-01  7.06538434E+00
  18   18   17     O    8   --   6.50747190E+01  8.94944847E+00  4.99868336E-02  6.98984592E+00
  19   19   18     O    8   --   6.53415790E+01  9.04945812E+00  3.85812540E-02  7.08167398E+00
  20   20   6      O    8   --   6.54172514E+01  9.07571305E+00 -1.85760256E-02  7.07385238E+00
  21   21   19     O    8   --   8.27523246E+01  8.98991382E+00  3.75025590E+01  6.98076800E+00
  22   22   4      O    8   --   6.63582872E+01  9.09938739E+00 -6.37662955E+00  7.04608685E+00
  23   23   20     O    8   --   6.65416848E+01  9.08754556E+00 -5.13241267E-02  7.08356485E+00
  24   24   21     O    8   --   6.75050673E+01  9.07215099E+00  1.14595650E-01  7.08004620E+00
  25   25   12     O    8   --   6.61584570E+01  9.10361891E+00 -1.23159903E-01  7.08236034E+00
  26   26   22     O    8   --   6.69351644E+01  9.09308389E+00 -2.80820939E-01  7.08732651E+00
  27   27   23     O    8   --   6.59594540E+01  9.06944991E+00 -8.40314312E-03  7.07996489E+00
  28   28   22     O    8   --   6.69484321E+01  9.09328525E+00 -4.43979870E-01  7.08752798E+00
  29   29   24     O    8   --   7.44982183E+01  8.86981567E+00 -1.12674085E-01  6.89708474E+00
  30   30   25     O    8   --   6.95530248E+01  9.03875783E+00  1.52339916E-01  7.03445834E+00
  31   31   26     O    8   --   6.50893398E+01  9.10078595E+00 -2.94634509E-01  6.98876532E+00
  32   32   27     O    8   --   6.54819715E+01  9.02560433E+00  6.54811987E-01  7.05528075E+00
  33   33   25     O    8   --   6.95790635E+01  9.03903811E+00  3.77761877E+00  7.03473863E+00
  34   34   26     O    8   --   6.51042865E+01  9.10096293E+00 -1.14639949E-01  6.98894241E+00
  35   35   28     O    8   --   6.80701141E+01  9.17936318E+00  1.39484571E+00  7.11155372E+00
  36   36   15     O    8   --   6.56167684E+01  9.04706667E+00 -3.46354410E-02  7.08159659E+00
  37   37   9      O    8   --   7.77645624E+01  9.00923413E+00  3.81679106E+00  7.03361929E+00
  38   38   17     O    8   --   6.50634315E+01  8.94932309E+00  1.68698126E-01  6.98972041E+00
  39   39   29     Co   27  --   4.65246587E+01  2.46130753E+01 -4.25147044E-03  1.54747537E+01
  40   40   30     Co   27  --   4.70040660E+01  3.09614636E+01  2.61084570E+00  1.54653510E+01
  41   41   31     Co   27  --   4.67669625E+01  2.67591776E+01  4.81056683E-01  1.54760762E+01
  42   42   32     Co   27  --   4.71146302E+01  2.45490764E+01  4.44569594E-02  1.54824089E+01
  43   43   33     Co   27  --   4.80041329E+01  2.44112633E+01  2.20879894E-02  1.54534722E+01
  44   44   34     Co   27  --   4.66202845E+01  2.68616327E+01  3.54419317E-01  1.54739582E+01
  45   45   35     Co   27  --   4.72795792E+01  2.43502433E+01  3.31223504E-02  1.54824204E+01
  46   46   36     Co   27  --   6.73681712E+01  2.44783846E+01  1.12236226E+00  1.55629907E+01
  47   47   34     Co   27  --   4.66385517E+01  2.68618891E+01  1.92404734E-01  1.54742147E+01
  48   48   35     Co   27  --   4.73062601E+01  2.43506604E+01 -2.66682471E-02  1.54828371E+01
  49   49   37     Co   27  --   6.76051900E+01  2.43567653E+01  3.46251397E-01  1.55963102E+01
  50   50   38     Co   27  --   6.66692812E+01  2.47785356E+01 -3.74717230E-01  1.55738674E+01
  51   51   30     Co   27  --   4.69882492E+01  3.09612641E+01 -1.16661461E+00  1.54651516E+01
  52   52   29     Co   27  --   4.65080487E+01  2.46128379E+01  1.75669494E-01  1.54745161E+01
  53   53   39     Co   27  --   4.64647354E+01  2.45925750E+01 -4.01894970E-01  1.54739747E+01
  54   54   40     Co   27  --   4.74893840E+01  2.44942562E+01  1.01269521E-01  1.54987524E+01
  55   55   41     Co   27  --   4.78480239E+01  2.56343536E+01 -3.11684345E-01  1.54536810E+01
  56   56   42     Co   27  --   5.84676975E+01  2.47488949E+01 -4.54963607E-01  1.53470654E+01
  57   57   43     Co   27  --   6.75553112E+01  2.42730597E+01 -8.26031313E-02  1.55842578E+01
  58   58   44     Co   27  --   4.70786234E+01  2.65685197E+01  4.79612704E-05  1.54972883E+01
  59   59   45     Co   27  --   5.49954024E+01  2.43268371E+01 -3.07396562E-01  1.53553782E+01
  60   60   46     Co   27  --   4.62385312E+01  2.46557834E+01 -7.75358132E+00  1.54661796E+01
  61   61   47     Co   27  --   5.34569610E+01  2.72962682E+01 -5.05586283E+00  1.53165244E+01
  62   62   48     Co   27  --   4.73291648E+01  2.42701940E+01 -5.83100899E-02  1.55011191E+01
  63   63   49     Pb   82  --   1.38165429E+02  8.73434943E+01 -3.71594208E+01  1.45139410E+01
  64   64   50     Pb   82  --   1.14344987E+02  7.35015536E+01  1.17286459E+01  1.43932032E+01
------------------------------------------------------------------------------------------------
  Sum                            4.08409742E+03  1.11848017E+03 -6.28475050E-12  6.68000002E+02
```

critic2 took 5.9 s, reading the grids included, with 16 threads (AMD EPYC).

The error bar is the size of the change in each element's mean. It covers the settings, but neither the functional nor the choice of how to divide space.

| Element | First run (e) | Lighter settings (e) | ± |
| --- | --- | --- | --- |
| Co | +1.530 | +1.524 | 0.006 |
| Pb | +1.540 | +1.546 | 0.006 |
| O | -1.047 | -1.044 | 0.004 |

Hirshfeld's rule divides space otherwise. It shares the density at each point among the atoms in proportion to their free, neutral densities, and usually gives smaller charges. Here it was applied to the smooth valence density of the first run.

```
* Integrated atomic properties
# Integrable properties 1 to 4
# Id   cp   ncp   Name  Z   mult     Volume            Pop             Lap          electrons
  1    1    1      O    8   --   4.62967012E+01  8.19046836E+00 -2.10979816E+00  6.21774197E+00
  2    2    2      O    8   --   4.42424576E+01  8.19103939E+00 -2.09705054E+00  6.20984077E+00
  3    3    3      O    8   --   4.86919458E+01  8.18725345E+00 -1.86922668E+00  6.20417458E+00
  4    4    4      O    8   --   4.53750874E+01  8.20989851E+00 -1.97895159E+00  6.24009646E+00
  5    5    5      O    8   --   4.51310303E+01  8.19180547E+00 -1.95367615E+00  6.20669763E+00
  6    6    6      O    8   --   4.36561504E+01  8.18513654E+00 -2.08451152E+00  6.21135233E+00
  7    7    7      O    8   --   4.43707113E+01  8.20121026E+00 -2.11752052E+00  6.21297575E+00
  8    8    8      O    8   --   5.24044644E+01  8.23095528E+00 -1.84965895E+00  6.23963388E+00
  9    9    9      O    8   --   5.14640748E+01  8.22510571E+00 -1.98774378E+00  6.24692616E+00
  10   10   10     O    8   --   4.53336266E+01  8.20353032E+00 -2.01483497E+00  6.23651204E+00
  11   11   11     O    8   --   4.44353789E+01  8.20549958E+00 -2.14828575E+00  6.21876648E+00
  12   12   12     O    8   --   4.39511885E+01  8.19208458E+00 -2.10952502E+00  6.21346238E+00
  13   13   13     O    8   --   4.52055378E+01  8.22802465E+00 -1.96376135E+00  6.20654480E+00
  14   14   14     O    8   --   4.82119057E+01  8.24240548E+00 -2.05099649E+00  6.22547403E+00
  15   15   15     O    8   --   4.36884969E+01  8.21528600E+00 -2.09966623E+00  6.21265917E+00
  16   16   16     O    8   --   4.41357438E+01  8.20334315E+00 -2.11495043E+00  6.21698431E+00
  17   17   1      O    8   --   4.62966598E+01  8.19046571E+00 -2.11050568E+00  6.21773931E+00
  18   18   17     O    8   --   4.50312789E+01  8.20216846E+00 -1.95515664E+00  6.20835820E+00
  19   19   18     O    8   --   4.35998831E+01  8.22912386E+00 -2.09921797E+00  6.21323084E+00
  20   20   6      O    8   --   4.36560641E+01  8.18513091E+00 -2.08345305E+00  6.21134667E+00
  21   21   19     O    8   --   5.46154031E+01  8.22680764E+00 -1.80031895E+00  6.25380134E+00
  22   22   4      O    8   --   4.53749530E+01  8.20988934E+00 -1.98078820E+00  6.24008722E+00
  23   23   20     O    8   --   4.40755041E+01  8.20913053E+00 -2.09720280E+00  6.21434221E+00
  24   24   21     O    8   --   4.45719165E+01  8.18709695E+00 -2.11988502E+00  6.21342939E+00
  25   25   12     O    8   --   4.39512776E+01  8.19209006E+00 -2.10948634E+00  6.21346790E+00
  26   26   22     O    8   --   4.40997642E+01  8.21214434E+00 -2.09703764E+00  6.21497460E+00
  27   27   23     O    8   --   4.39181200E+01  8.18822241E+00 -2.10709512E+00  6.21274142E+00
  28   28   22     O    8   --   4.40996798E+01  8.21213889E+00 -2.09773043E+00  6.21496912E+00
  29   29   24     O    8   --   5.18798701E+01  8.15829977E+00 -1.72809613E+00  6.18579098E+00
  30   30   25     O    8   --   4.70662683E+01  8.21934518E+00 -2.04272281E+00  6.22337703E+00
  31   31   26     O    8   --   4.51199646E+01  8.21633384E+00 -1.96556548E+00  6.20826550E+00
  32   32   27     O    8   --   4.44574843E+01  8.18444202E+00 -2.09935398E+00  6.21100105E+00
  33   33   25     O    8   --   4.70662721E+01  8.21934508E+00 -2.03971061E+00  6.22337694E+00
  34   34   26     O    8   --   4.51198874E+01  8.21632961E+00 -1.96805130E+00  6.20826127E+00
  35   35   28     O    8   --   4.46354891E+01  8.21266222E+00 -2.14564062E+00  6.23004556E+00
  36   36   15     O    8   --   4.36885324E+01  8.21528834E+00 -2.10097529E+00  6.21266153E+00
  37   37   9      O    8   --   5.14639947E+01  8.22510047E+00 -1.98793107E+00  6.24692088E+00
  38   38   17     O    8   --   4.50313856E+01  8.20217531E+00 -1.95811310E+00  6.20836509E+00
  39   39   29     Co   27  --   7.62076109E+01  2.57136879E+01  3.00773147E+00  1.67465038E+01
  40   40   30     Co   27  --   8.01463126E+01  2.59844108E+01  3.05870693E+00  1.67464164E+01
  41   41   31     Co   27  --   7.66672625E+01  2.58809197E+01  3.01056256E+00  1.67455992E+01
  42   42   32     Co   27  --   7.92273145E+01  2.57346912E+01  3.01685843E+00  1.67448044E+01
  43   43   33     Co   27  --   7.95223315E+01  2.76001085E+01  3.08318593E+00  1.67423650E+01
  44   44   34     Co   27  --   7.66008490E+01  2.58826905E+01  3.01091863E+00  1.67466705E+01
  45   45   35     Co   27  --   7.96503802E+01  2.63370202E+01  3.00421397E+00  1.67448231E+01
  46   46   36     Co   27  --   1.01904041E+02  2.62380155E+01  2.63539280E+00  1.66116049E+01
  47   47   34     Co   27  --   7.66008728E+01  2.58826923E+01  3.01063763E+00  1.67466723E+01
  48   48   35     Co   27  --   7.96503774E+01  2.63370201E+01  3.00635190E+00  1.67448230E+01
  49   49   37     Co   27  --   1.00813230E+02  2.60558004E+01  2.63202267E+00  1.66216394E+01
  50   50   38     Co   27  --   9.95421560E+01  2.63263657E+01  2.64199117E+00  1.66141946E+01
  51   51   30     Co   27  --   8.01462500E+01  2.59844073E+01  3.05565680E+00  1.67464129E+01
  52   52   29     Co   27  --   7.62076254E+01  2.57136885E+01  3.00670513E+00  1.67465044E+01
  53   53   39     Co   27  --   7.63229912E+01  2.57178687E+01  3.00706925E+00  1.67453696E+01
  54   54   40     Co   27  --   7.73008145E+01  2.63092815E+01  2.96329361E+00  1.67532466E+01
  55   55   41     Co   27  --   7.91634294E+01  2.64659613E+01  3.08859294E+00  1.67425227E+01
  56   56   42     Co   27  --   1.03095360E+02  2.71896334E+01  3.02788472E+00  1.65756359E+01
  57   57   43     Co   27  --   1.00612009E+02  2.57054215E+01  2.64227322E+00  1.66167241E+01
  58   58   44     Co   27  --   7.67063992E+01  2.72616106E+01  2.94992220E+00  1.67533946E+01
  59   59   45     Co   27  --   9.44660854E+01  2.57702474E+01  2.96715775E+00  1.65869152E+01
  60   60   46     Co   27  --   8.14619098E+01  2.62876641E+01  3.05371817E+00  1.67745929E+01
  61   61   47     Co   27  --   9.00209554E+01  2.56037255E+01  3.01722908E+00  1.65623158E+01
  62   62   48     Co   27  --   7.74318886E+01  2.64715295E+01  2.96994088E+00  1.67572514E+01
  63   63   49     Pb   82  --   1.75899749E+02  8.39057882E+01  3.02844955E+00  1.53997351E+01
  64   64   50     Pb   82  --   1.43315065E+02  7.81680413E+01  3.34772897E+00  1.53768632E+01
------------------------------------------------------------------------------------------------
  Sum                            4.08409742E+03  1.10234507E+03  2.49122056E-10  6.67999998E+02
```

critic2 took 22.3 s, reading the grids included, with 16 threads (AMD EPYC).

| Element | Valence | Mean N | Hirshfeld charge (e) | Bader charge (e) |
| --- | --- | --- | --- | --- |
| Co | 17 | 16.705 | +0.295 | +1.530 |
| Pb | 16 | 15.388 | +0.612 | +1.540 |
| O | 6 | 6.219 | -0.219 | -1.047 |

The nominal charges are oxidation states that were assumed with the composition, and not calculated, so they need not be this structure's. Against them the mean Bader charges are Co +1.53 for +3 (51%), Pb +1.54 for +2 (77%) and O -1.05 for -2 (52%).

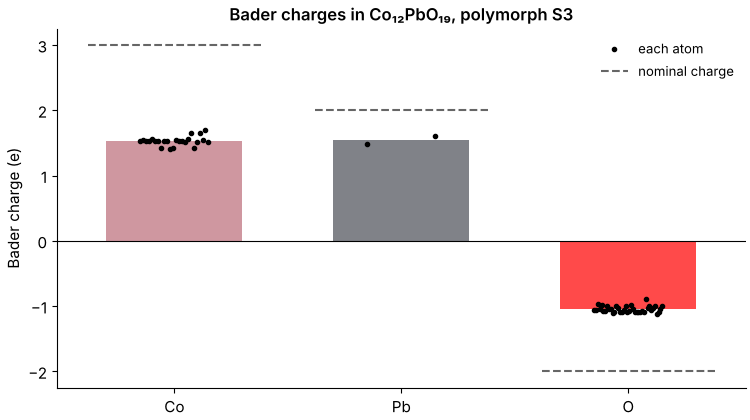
The Bader charge of each atom (dots) and each element's mean (bars), with the assumed nominal charges (dashed).

Neighbours are pairs with no third atom in the sphere that they span, and within 1.2 times either atom's nearest distance, with each distance scaled by the two covalent radii. A contact with under a fifth of the density of the densest one between the same elements is left out, as is one whose line dips twice. Along each pair's straight line the density of all electrons was interpolated, and its least value found. That lies close to the bond critical point of an unbent bond. It is low where closed shells touch, and higher where electrons are shared. Its place divides the distance into two radii.

| Pair | Distance (Å) | In the cell | Least density (e/Å³) | First radius (Å) | Second radius (Å) |
| --- | --- | --- | --- | --- | --- |
| Co14–O19 | 1.726 | 1 | 1.117 | 0.86 | 0.86 |
| Co17–O3 | 1.839 | 1 | 0.878 | 0.92 | 0.92 |
| Co19–O4 | 1.841 | 2 | 0.830 | 0.90 | 0.94 |
| Co19–O10 | 1.842 | 1 | 0.856 | 0.92 | 0.92 |
| Co1–O5 | 1.843 | 2 | 0.805 | 0.88 | 0.96 |
| Co11–O17 | 1.845 | 2 | 0.802 | 0.89 | 0.96 |
| Co1–O17 | 1.846 | 2 | 0.800 | 0.89 | 0.96 |
| Co7–O24 | 1.846 | 2 | 0.821 | 0.89 | 0.96 |
| Co2–O3 | 1.847 | 2 | 0.780 | 0.89 | 0.96 |
| Co3–O26 | 1.848 | 2 | 0.794 | 0.89 | 0.96 |
| Co6–O13 | 1.848 | 2 | 0.794 | 0.89 | 0.96 |
| Co6–O26 | 1.849 | 2 | 0.792 | 0.89 | 0.96 |
| Co17–O9 | 1.851 | 2 | 0.863 | 0.91 | 0.94 |
| Co4–O24 | 1.857 | 1 | 0.795 | 0.89 | 0.97 |
| Co18–O19 | 1.857 | 1 | 0.733 | 0.89 | 0.97 |
| Co20–O8 | 1.868 | 1 | 0.784 | 0.90 | 0.97 |
| Co2–O8 | 1.869 | 2 | 0.782 | 0.90 | 0.97 |
| Co5–O4 | 1.875 | 2 | 0.745 | 0.90 | 0.98 |
| Co7–O25 | 1.876 | 2 | 0.743 | 0.90 | 0.98 |
| Co13–O4 | 1.876 | 2 | 0.743 | 0.90 | 0.98 |
| Co5–O10 | 1.877 | 1 | 0.726 | 0.90 | 0.98 |
| Co13–O10 | 1.877 | 1 | 0.727 | 0.90 | 0.98 |
| Co13–O17 | 1.883 | 2 | 0.719 | 0.90 | 0.98 |
| Co18–O25 | 1.885 | 2 | 0.736 | 0.90 | 0.98 |
| Co13–O5 | 1.886 | 1 | 0.713 | 0.91 | 0.98 |
| Co2–O1 | 1.887 | 2 | 0.702 | 0.89 | 1.00 |
| Co8–O22 | 1.887 | 2 | 0.722 | 0.92 | 0.96 |
| Co16–O20 | 1.887 | 1 | 0.712 | 0.89 | 1.00 |
| Co5–O26 | 1.888 | 2 | 0.709 | 0.91 | 0.98 |
| Co12–O6 | 1.889 | 2 | 0.709 | 0.89 | 1.00 |
| Co5–O13 | 1.890 | 1 | 0.705 | 0.91 | 0.98 |
| Co16–O18 | 1.891 | 1 | 0.703 | 0.89 | 1.00 |
| Co7–O14 | 1.892 | 2 | 0.715 | 0.91 | 0.98 |
| Co4–O25 | 1.893 | 2 | 0.707 | 0.89 | 1.00 |
| Co16–O15 | 1.893 | 2 | 0.700 | 0.89 | 1.00 |
| Co8–O20 | 1.894 | 1 | 0.710 | 0.93 | 0.97 |
| Co12–O23 | 1.894 | 1 | 0.699 | 0.89 | 1.00 |
| Co16–O22 | 1.895 | 2 | 0.696 | 0.89 | 1.00 |
| Co18–O9 | 1.896 | 2 | 0.685 | 0.89 | 1.00 |
| Co12–O12 | 1.897 | 2 | 0.692 | 0.89 | 1.01 |
| Co20–O6 | 1.897 | 2 | 0.695 | 0.89 | 1.01 |
| Co10–O18 | 1.901 | 1 | 0.696 | 0.93 | 0.97 |
| Co9–O16 | 1.902 | 1 | 0.697 | 0.93 | 0.97 |
| Co4–O22 | 1.903 | 2 | 0.681 | 0.89 | 1.01 |
| Co9–O6 | 1.903 | 2 | 0.693 | 0.93 | 0.97 |
| Co10–O15 | 1.903 | 2 | 0.693 | 0.93 | 0.97 |
| Co1–O2 | 1.904 | 2 | 0.689 | 0.89 | 1.01 |
| Co18–O14 | 1.904 | 1 | 0.703 | 0.89 | 1.01 |
| Co6–O27 | 1.905 | 2 | 0.687 | 0.90 | 1.01 |
| Co10–O11 | 1.905 | 1 | 0.692 | 0.93 | 0.97 |
| Co1–O18 | 1.906 | 2 | 0.681 | 0.90 | 1.01 |
| Co2–O6 | 1.906 | 2 | 0.677 | 0.90 | 1.01 |
| Co1–O15 | 1.907 | 2 | 0.680 | 0.90 | 1.01 |
| Co11–O2 | 1.907 | 1 | 0.680 | 0.90 | 1.01 |
| Co12–O16 | 1.907 | 1 | 0.676 | 0.90 | 1.01 |
| Co3–O27 | 1.908 | 1 | 0.678 | 0.90 | 1.01 |
| Co11–O15 | 1.908 | 2 | 0.678 | 0.90 | 1.01 |
| Co15–O12 | 1.908 | 2 | 0.684 | 0.93 | 0.97 |
| Co2–O16 | 1.909 | 2 | 0.674 | 0.90 | 1.01 |
| Co3–O12 | 1.910 | 2 | 0.676 | 0.90 | 1.01 |
| Co6–O23 | 1.910 | 2 | 0.676 | 0.90 | 1.01 |
| Co7–O22 | 1.910 | 2 | 0.668 | 0.90 | 1.01 |
| Co7–O20 | 1.911 | 2 | 0.667 | 0.90 | 1.01 |
| Co11–O7 | 1.911 | 1 | 0.673 | 0.90 | 1.01 |
| Co1–O7 | 1.912 | 2 | 0.669 | 0.90 | 1.01 |
| Co6–O21 | 1.913 | 2 | 0.667 | 0.90 | 1.01 |
| Co6–O12 | 1.913 | 2 | 0.670 | 0.90 | 1.01 |
| Co20–O28 | 1.913 | 1 | 0.667 | 0.90 | 1.01 |
| Co3–O21 | 1.915 | 1 | 0.667 | 0.90 | 1.01 |
| Co15–O23 | 1.916 | 1 | 0.671 | 0.94 | 0.98 |
| Co15–O28 | 1.917 | 1 | 0.671 | 0.94 | 0.98 |
| Co7–O11 | 1.919 | 2 | 0.650 | 0.90 | 1.02 |
| Co20–O1 | 1.919 | 2 | 0.645 | 0.90 | 1.02 |
| Co4–O11 | 1.924 | 1 | 0.643 | 0.90 | 1.02 |
| Co2–O28 | 1.925 | 2 | 0.644 | 0.90 | 1.02 |
| Co8–O7 | 1.927 | 1 | 0.652 | 0.94 | 0.98 |
| Co9–O21 | 1.933 | 1 | 0.640 | 0.95 | 0.99 |
| Co17–O1 | 1.934 | 2 | 0.682 | 0.95 | 0.99 |
| Co14–O9 | 1.982 | 2 | 0.583 | 0.97 | 1.01 |
| Co19–O2 | 1.998 | 1 | 0.577 | 0.98 | 1.02 |
| Co19–O27 | 2.011 | 1 | 0.560 | 0.99 | 1.03 |
| Co14–O1 | 2.065 | 2 | 0.497 | 0.99 | 1.07 |
| Pb1–O25 | 2.357 | 2 | 0.403 | 1.25 | 1.11 |
| Pb1–O14 | 2.407 | 1 | 0.361 | 1.28 | 1.13 |
| Pb2–O26 | 2.550 | 2 | 0.284 | 1.35 | 1.20 |
| Pb2–O13 | 2.560 | 1 | 0.279 | 1.36 | 1.20 |
| Pb2–O17 | 2.573 | 2 | 0.272 | 1.36 | 1.21 |
| Pb2–O5 | 2.588 | 1 | 0.264 | 1.37 | 1.22 |
| Pb2–O4 | 2.808 | 2 | 0.163 | 1.49 | 1.32 |
| Pb2–O10 | 2.812 | 2 | 0.161 | 1.49 | 1.32 |
| Pb2–O4 | 2.833 | 2 | 0.155 | 1.50 | 1.33 |
| Co13–Co5 | 2.492 | 1 | 0.288 | 1.25 | 1.25 |
| Co14–Co20 | 2.797 | 1 | 0.185 | 1.34 | 1.45 |
| Co19–Pb2 | 3.241 | 2 | 0.100 | 1.52 | 1.72 |
| Co19–Pb2 | 3.248 | 1 | 0.104 | 1.56 | 1.69 |
| Co17–Pb1 | 3.344 | 1 | 0.085 | 1.54 | 1.81 |

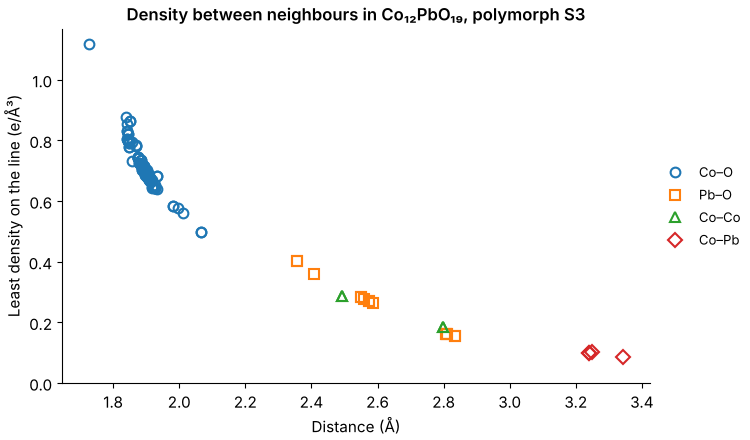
The least electron density on the straight line between each pair of neighbours, against their distance.

This is the density in e/Å³ along the densest contact of each pair of elements, against the share of the way from the first atom to the second.

| Share | Co–O, 1.73 Å | Pb–O, 2.36 Å | Co–Co, 2.49 Å | Co–Pb, 3.25 Å |
| --- | --- | --- | --- | --- |
| 0.15 | 33.9 | 38.5 | 22.5 | 8.54 |
| 0.20 | 22.6 | 16.6 | 9.2 | 2.37 |
| 0.25 | 12.7 | 7.98 | 3.56 | 0.759 |
| 0.30 | 6.49 | 3.7 | 1.49 | 0.322 |
| 0.35 | 3.33 | 1.78 | 0.719 | 0.184 |
| 0.40 | 1.87 | 0.933 | 0.428 | 0.131 |
| 0.45 | 1.27 | 0.563 | 0.316 | 0.107 |
| 0.50 | 1.12 | 0.421 | 0.288 | 0.106 |
| 0.55 | 1.23 | 0.412 | 0.316 | 0.131 |
| 0.60 | 1.56 | 0.514 | 0.428 | 0.203 |
| 0.65 | 2.12 | 0.757 | 0.72 | 0.375 |
| 0.70 | 2.95 | 1.23 | 1.49 | 0.796 |
| 0.75 | 4.1 | 2.08 | 3.56 | 1.95 |
| 0.80 | 5.54 | 3.5 | 9.2 | 5.38 |
| 0.85 | 7.53 | 5.57 | 22.5 | 15 |

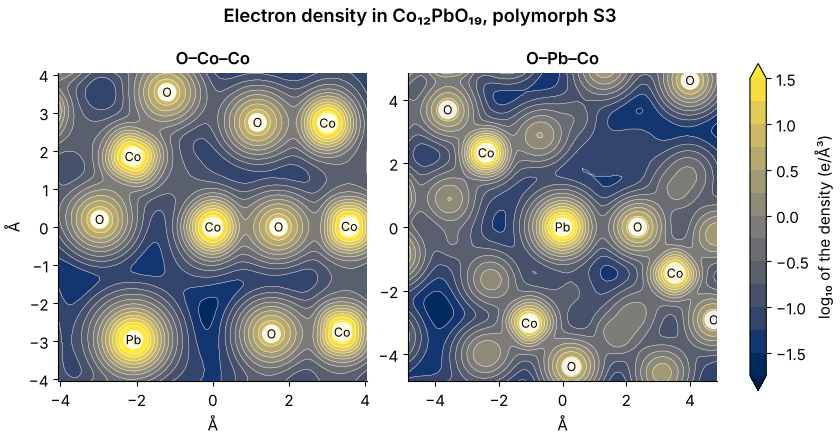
The density of all electrons in planes through O–Co–Co and O–Pb–Co, with contours a quarter of a decade apart. Atoms within 0.35 Å of a plane are labelled.

The electron localisation function, ELF, is near 1 where electrons pair, 0.5 in a uniform gas, and near 0 between closed shells. It was found from the smooth valence orbitals, as the mean of the two spins', on a grid of 36×36×140 points, so it is only qualitative near a nucleus, and means nothing inside the cores. These are its values along the same lines.

| Share | Co–O | Pb–O | Co–Co | Co–Pb |
| --- | --- | --- | --- | --- |
| 0.25 | 0.60 | 0.15 | 0.52 | 0.19 |
| 0.30 | 0.49 | 0.19 | 0.38 | 0.12 |
| 0.35 | 0.34 | 0.29 | 0.22 | 0.10 |
| 0.40 | 0.21 | 0.34 | 0.12 | 0.09 |
| 0.45 | 0.17 | 0.26 | 0.08 | 0.08 |
| 0.50 | 0.24 | 0.17 | 0.07 | 0.08 |
| 0.55 | 0.42 | 0.22 | 0.08 | 0.12 |
| 0.60 | 0.64 | 0.44 | 0.12 | 0.21 |
| 0.65 | 0.77 | 0.70 | 0.22 | 0.35 |
| 0.70 | 0.80 | 0.83 | 0.38 | 0.41 |
| 0.75 | 0.77 | 0.86 | 0.52 | 0.31 |

| Pair | Mean ELF where the density is least |
| --- | --- |
| Co–O | 0.15 |
| Pb–O | 0.14 |
| Co–Co | 0.08 |
| Co–Pb | 0.07 |

Its maxima above 0.6 that lie over 0.45 Å from every nucleus mark bonding pairs, lone pairs, or the closed outer shell of an anion or a cation. One this close to a heavy atom can lie inside its core. In a void with almost no density the function is unreliable. Those over 0.5 Å beyond the nearest atom's covalent radius aren't listed. This is the highest beside each site.

| Nearest site | ELF | Fractional position | Distance (Å) | Next nearest | Its distance (Å) |
| --- | --- | --- | --- | --- | --- |
| O8 | 0.89 | 0.444 0.861 0.529 | 0.65 | Co2 | 2.23 |
| O14 | 0.87 | 0.167 0.333 0.350 | 0.59 | Pb1 | 1.92 |
| O25 | 0.87 | 0.167 0.722 0.357 | 0.59 | Pb1 | 1.79 |
| O24 | 0.87 | 0.611 0.222 0.364 | 0.63 | Co7 | 2.16 |
| O1 | 0.87 | 0.889 0.389 0.529 | 0.60 | Co14 | 1.52 |
| O27 | 0.87 | 0.500 0.028 0.886 | 0.61 | Co19 | 1.41 |
| O2 | 0.87 | 0.556 0.083 0.014 | 0.57 | Co19 | 1.44 |
| O23 | 0.87 | 0.583 0.167 0.743 | 0.59 | Co12 | 1.31 |
| O18 | 0.87 | 0.778 0.556 0.143 | 0.57 | Co10 | 1.34 |
| O15 | 0.87 | 0.778 0.944 0.143 | 0.55 | Co10 | 1.35 |
| O6 | 0.87 | 0.667 0.028 0.671 | 0.61 | Co12 | 1.28 |
| O26 | 0.86 | 0.417 0.472 0.879 | 0.61 | Pb2 | 1.94 |
| O16 | 0.86 | 0.250 0.500 0.657 | 0.58 | Co9 | 1.33 |
| O13 | 0.86 | 0.056 0.111 0.879 | 0.62 | Pb2 | 1.94 |
| O21 | 0.86 | 0.194 0.417 0.779 | 0.61 | Co3 | 1.32 |
| O17 | 0.86 | 0.083 0.528 0.021 | 0.60 | Pb2 | 1.97 |
| O5 | 0.86 | 0.083 0.167 0.021 | 0.55 | Co1 | 2.03 |
| O22 | 0.86 | 0.389 0.389 0.236 | 0.54 | Co8 | 1.35 |
| O7 | 0.86 | 0.111 0.417 0.121 | 0.64 | Co1 | 1.31 |
| O12 | 0.86 | 0.222 0.917 0.779 | 0.60 | Co6 | 1.32 |
| O4 | 0.86 | 0.083 0.833 0.971 | 0.59 | Co13 | 1.31 |
| O20 | 0.86 | 0.389 0.778 0.243 | 0.60 | Co8 | 1.32 |
| O11 | 0.86 | 0.861 0.750 0.257 | 0.62 | Co4 | 1.35 |
| O9 | 0.86 | 0.722 0.028 0.464 | 0.62 | Co14 | 1.91 |
| O28 | 0.86 | 0.778 0.583 0.671 | 0.56 | Co15 | 1.36 |
| O3 | 0.86 | 0.000 0.833 0.571 | 0.57 | Co2 | 1.29 |
| O10 | 0.86 | 0.750 0.500 0.971 | 0.57 | Co13 | 1.35 |
| O19 | 0.85 | 0.861 0.722 0.429 | 0.60 | Co18 | 1.26 |

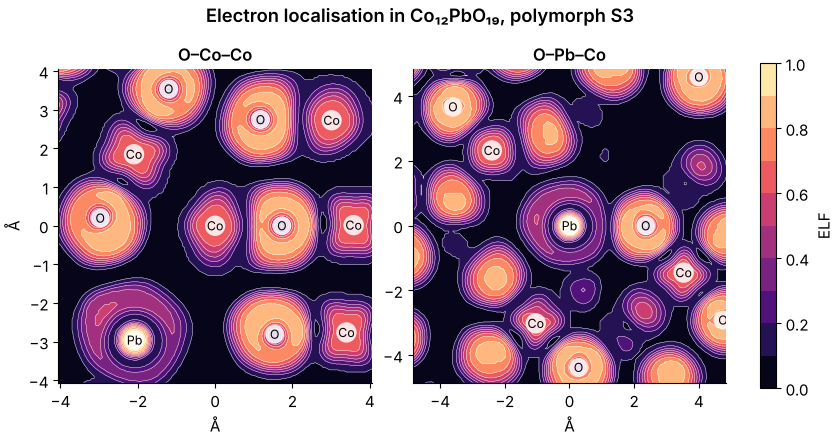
The electron localisation function of the valence electrons in planes through O–Co–Co and O–Pb–Co. Atoms within 0.35 Å of a plane are labelled, and values inside their cores mean nothing. Any specks or ragged edges where the density is low are numerical noise.

VASP averages an electron's electrostatic energy in the smooth density over a small sphere round each nucleus. Between atoms of one element, a lower energy tends to bind the core electrons more tightly. It isn't a core level, which also feels exchange and correlation, and the true shape of the atom's own shells inside its sphere. So calculated core levels can split by more or less. These are VASP's values in eV, with the atoms in order of atomic number.

```
 average (electrostatic) potential at core
       1-118.1199       2-118.1881       3-117.9917       4-118.1097       5-118.2570
       6-118.1229       7-118.2065       8-117.3841       9-117.8570      10-118.2444
      11-118.0564      12-118.1593      13-118.2495      14-117.7709      15-118.2204
      16-118.0369      17-118.1199      18-118.2514      19-118.2260      20-118.1229
      21-117.5260      22-118.1097      23-118.1144      24-118.1588      25-118.1593
      26-118.1225      27-118.1658      28-118.1224      29-117.9226      30-117.8496
      31-118.2436      32-118.1480      33-117.8496      34-118.2436      35-117.8425
      36-118.2204      37-117.8570      38-118.2513      39 -90.1935      40 -89.9015
      41 -90.1777      42 -89.9145      43 -90.3808      44 -90.1705      45 -89.9359
      46 -89.6100      47 -90.1705      48 -89.9359      49 -89.4852      50 -89.6728
      51 -89.9015      52 -90.1935      53 -90.2014      54 -89.8451      55 -90.3886
      56 -91.4378      57 -89.5677      58 -89.8929      59 -91.8469      60 -89.9502
      61 -92.0403      62 -89.9036      63 -54.2990      64 -54.9563
```

| Site | Energy at the core (eV) | Below the element's mean (eV) | Madelung potential of the Bader charges (V) | Of the nominal charges (V) |
| --- | --- | --- | --- | --- |
| Co1 | -90.194 | 0.00 | -19.39 | -37.16 |
| Co2 | -89.901 | -0.30 | -18.80 | -32.57 |
| Co3 | -90.178 | -0.02 | -18.79 | -34.37 |
| Co4 | -89.915 | -0.28 | -20.01 | -38.15 |
| Co5 | -90.381 | +0.18 | -19.82 | -43.13 |
| Co6 | -90.171 | -0.03 | -18.79 | -34.37 |
| Co7 | -89.936 | -0.26 | -20.02 | -38.22 |
| Co8 | -89.610 | -0.59 | -17.45 | -29.75 |
| Co9 | -89.485 | -0.71 | -15.84 | -24.14 |
| Co10 | -89.673 | -0.52 | -17.12 | -29.10 |
| Co11 | -90.201 | 0.00 | -19.42 | -37.15 |
| Co12 | -89.845 | -0.35 | -18.29 | -26.97 |
| Co13 | -90.389 | +0.19 | -20.08 | -44.28 |
| Co14 | -91.438 | +1.24 | -18.68 | -40.30 |
| Co15 | -89.568 | -0.63 | -16.01 | -24.64 |
| Co16 | -89.893 | -0.30 | -19.45 | -31.77 |
| Co17 | -91.847 | +1.65 | -19.04 | -38.78 |
| Co18 | -89.950 | -0.25 | -20.04 | -45.23 |
| Co19 | -92.040 | +1.84 | -19.60 | -42.55 |
| Co20 | -89.904 | -0.29 | -18.00 | -31.18 |
| Pb1 | -54.299 | -0.33 | -13.86 | -27.50 |
| Pb2 | -54.956 | +0.33 | -14.00 | -26.66 |
| O1 | -118.120 | +0.05 | +14.52 | +26.85 |
| O2 | -118.188 | +0.12 | +13.57 | +22.71 |
| O3 | -117.992 | -0.08 | +12.77 | +25.60 |
| O4 | -118.110 | +0.04 | +13.26 | +17.66 |
| O5 | -118.257 | +0.19 | +12.51 | +21.51 |
| O6 | -118.123 | +0.05 | +14.82 | +35.82 |
| O7 | -118.207 | +0.14 | +13.73 | +29.95 |
| O8 | -117.384 | -0.68 | +12.77 | +25.27 |
| O9 | -117.857 | -0.21 | +13.07 | +17.82 |
| O10 | -118.244 | +0.18 | +13.29 | +17.65 |
| O11 | -118.056 | -0.01 | +13.55 | +29.93 |
| O12 | -118.159 | +0.09 | +14.65 | +34.47 |
| O13 | -118.249 | +0.18 | +12.96 | +23.30 |
| O14 | -117.771 | -0.30 | +11.77 | +19.19 |
| O15 | -118.220 | +0.15 | +13.86 | +30.80 |
| O16 | -118.037 | -0.03 | +14.91 | +35.68 |
| O17 | -118.251 | +0.18 | +12.56 | +21.48 |
| O18 | -118.226 | +0.16 | +13.89 | +30.87 |
| O19 | -117.526 | -0.54 | +11.63 | +15.52 |
| O20 | -118.114 | +0.05 | +13.42 | +29.97 |
| O21 | -118.159 | +0.09 | +14.51 | +33.57 |
| O22 | -118.122 | +0.05 | +13.54 | +30.15 |
| O23 | -118.166 | +0.10 | +14.62 | +34.45 |
| O24 | -117.923 | -0.15 | +9.90 | +18.86 |
| O25 | -117.850 | -0.22 | +11.84 | +19.35 |
| O26 | -118.244 | +0.18 | +12.95 | +23.29 |
| O27 | -118.148 | +0.08 | +13.93 | +24.46 |
| O28 | -117.843 | -0.23 | +14.90 | +35.13 |

The Madelung potentials are Ewald sums over point charges at the other nuclei. A higher one binds electrons more tightly, but it leaves out the atom's own charge and the shapes of its neighbours, so it need not follow small shifts. Their energy, E = ½ Σ qV, is -9.92 eV per atom with the Bader charges and -36.13 with the nominal ones.

## Optical properties of Co12PbO19 in polymorph S3

It is one ordered structure, in space group Cm.

#### Set-up

The cell has 64 atoms, and these vectors in Å, which fix the axes x, y and z and all fractional coordinates: a₁ = (0.0000, -5.6067, 0.0000); a₂ = (-4.8744, 2.8033, 0.0000); a₃ = (2.3587, 0.0000, -22.1448). The ground state is that of r²SCAN+rVV10 in VASP, at 600 eV on a 7×7×2 mesh, with 668 valence electrons. A Hubbard U − J of 2.3 eV on the d shell of Co is added, as calculated in VASP for this composition, chosen within the range tried to match HSE06's moment, and the structure is kept as it was relaxed, without a U and with the relaxation's own spins. That relaxation ended with no gap. The spins are parallel, as in the relaxation, which need not be the lowest order.

```
       N       E                     dE             d eps       ncg     rms          rms(c)
DAV:   1     0.268736384115E+05    0.26874E+05   -0.24082E+05 66405   0.511E+03
DAV:   2     0.103166351009E+05   -0.16557E+05   -0.15343E+05 63930   0.212E+03
DAV:   3     0.245723915567E+04   -0.78594E+04   -0.73885E+04 79365   0.125E+03
DAV:   4     0.674140834849E+02   -0.23898E+04   -0.22003E+04 98190   0.965E+02
DAV:   5    -0.644136434411E+03   -0.71155E+03   -0.60723E+03101730   0.664E+02
DAV:   6    -0.950433887445E+03   -0.30630E+03   -0.26791E+03 99405   0.426E+02    0.939E+01
DAV:   7    -0.681036127694E+03    0.26940E+03   -0.12034E+03 94995   0.438E+02    0.602E+01
DAV:   8    -0.719381197281E+03   -0.38345E+02   -0.38451E+02103500   0.280E+02    0.728E+01
DAV:   9    -0.703097892043E+03    0.16283E+02   -0.18683E+02 97350   0.191E+02    0.429E+01
DAV:  10    -0.701884051461E+03    0.12138E+01   -0.54282E+01 96900   0.106E+02    0.257E+01
DAV:  11    -0.705050391335E+03   -0.31663E+01   -0.12051E+01 92670   0.641E+01    0.205E+01
DAV:  12    -0.709674433189E+03   -0.46240E+01   -0.86388E+00 84570   0.483E+01    0.206E+01
DAV:  13    -0.713112153685E+03   -0.34377E+01   -0.13072E+01 98640   0.532E+01    0.187E+01
DAV:  14    -0.714586938744E+03   -0.14748E+01   -0.66919E+00101145   0.362E+01    0.111E+01
DAV:  15    -0.714784504634E+03   -0.19757E+00   -0.18808E+00100785   0.281E+01    0.804E+00
DAV:  16    -0.715032436426E+03   -0.24793E+00   -0.14506E+00101295   0.253E+01    0.469E+00
DAV:  17    -0.715430424792E+03   -0.39799E+00   -0.55100E-01103245   0.100E+01    0.387E+00
DAV:  18    -0.715661398059E+03   -0.23097E+00   -0.17535E-01100410   0.809E+00    0.275E+00
DAV:  19    -0.715776997341E+03   -0.11560E+00   -0.16018E-01102300   0.849E+00    0.155E+00
DAV:  20    -0.715807659283E+03   -0.30662E-01   -0.63762E-02101370   0.426E+00    0.104E+00
DAV:  21    -0.715826459195E+03   -0.18800E-01   -0.24372E-02 94290   0.327E+00    0.592E-01
DAV:  22    -0.715834973582E+03   -0.85144E-02   -0.19177E-02102390   0.205E+00    0.385E-01
DAV:  23    -0.715838821913E+03   -0.38483E-02   -0.69132E-03 94665   0.139E+00    0.285E-01
DAV:  24    -0.715841177865E+03   -0.23560E-02   -0.39868E-03 99330   0.135E+00    0.196E-01
DAV:  25    -0.715842888386E+03   -0.17105E-02   -0.19491E-03101130   0.938E-01    0.153E-01
DAV:  26    -0.715844356190E+03   -0.14678E-02   -0.11383E-03 98820   0.673E-01    0.119E-01
DAV:  27    -0.715845785077E+03   -0.14289E-02   -0.81297E-04 85950   0.747E-01    0.958E-02
DAV:  28    -0.715847519267E+03   -0.17342E-02   -0.13283E-03 87180   0.964E-01    0.972E-02
DAV:  29    -0.715849172137E+03   -0.16529E-02   -0.15849E-03 94005   0.103E+00    0.890E-02
DAV:  30    -0.715850722247E+03   -0.15501E-02   -0.16425E-03 95730   0.111E+00    0.762E-02
DAV:  31    -0.715852267473E+03   -0.15452E-02   -0.19243E-03 95895   0.126E+00    0.721E-02
DAV:  32    -0.715853730333E+03   -0.14629E-02   -0.22807E-03 98715   0.140E+00    0.680E-02
DAV:  33    -0.715854716810E+03   -0.98648E-03   -0.15301E-03 96975   0.101E+00    0.576E-02
DAV:  34    -0.715855465796E+03   -0.74899E-03   -0.99043E-04 90840   0.871E-01    0.509E-02
DAV:  35    -0.715856283989E+03   -0.81819E-03   -0.16397E-03 85320   0.120E+00    0.479E-02
DAV:  36    -0.715856875286E+03   -0.59130E-03   -0.14075E-03 99915   0.828E-01    0.437E-02
DAV:  37    -0.715857335411E+03   -0.46012E-03   -0.98399E-04 83145   0.932E-01    0.379E-02
DAV:  38    -0.715857704614E+03   -0.36920E-03   -0.87818E-04 93495   0.688E-01    0.328E-02
DAV:  39    -0.715857955469E+03   -0.25085E-03   -0.66381E-04 79800   0.728E-01    0.277E-02
DAV:  40    -0.715858138571E+03   -0.18310E-03   -0.58534E-04 85065   0.543E-01    0.254E-02
DAV:  41    -0.715858264357E+03   -0.12579E-03   -0.34993E-04 72960   0.346E-01    0.220E-02
DAV:  42    -0.715858365158E+03   -0.10080E-03   -0.25160E-04 60450   0.472E-01    0.196E-02
DAV:  43    -0.715858461459E+03   -0.96301E-04   -0.35338E-04 69990   0.369E-01    0.169E-02
DAV:  44    -0.715858550418E+03   -0.88960E-04   -0.50881E-04 69660   0.207E-01    0.168E-02
DAV:  45    -0.715858585121E+03   -0.34703E-04   -0.17157E-04 52560   0.111E-01    0.161E-02
DAV:  46    -0.715858608520E+03   -0.23399E-04   -0.46554E-05 36270   0.206E-01    0.145E-02
DAV:  47    -0.715858652043E+03   -0.43523E-04   -0.46794E-05 41100   0.183E-01    0.127E-02
DAV:  48    -0.715858686240E+03   -0.34197E-04   -0.15492E-04 54900   0.360E-01    0.140E-02
DAV:  49    -0.715858717501E+03   -0.31261E-04   -0.47472E-05 42210   0.158E-01    0.110E-02
DAV:  50    -0.715858739013E+03   -0.21512E-04   -0.56323E-05 45210   0.224E-01    0.106E-02
DAV:  51    -0.715858765302E+03   -0.26290E-04   -0.62911E-05 46350   0.204E-01    0.928E-03
DAV:  52    -0.715858797958E+03   -0.32656E-04   -0.11679E-04 44985   0.162E-01    0.879E-03
DAV:  53    -0.715858807935E+03   -0.99765E-05   -0.58771E-05 44310   0.203E-01
   1 F= -.71585881E+03 E0= -.71583676E+03  d E =-.440868E-01  mag=    23.9987
```

Its density was then held while many empty bands were found on other meshes. ε₂ is the sum of the squared dipoles of all the vertical transitions at each energy, broadened by Gaussians of 0.2 eV, and ε₁ follows from it by the Kramers–Kronig relation. This treats electrons and holes as independent, so it has no excitons, no local fields and no transitions that need a phonon. These are the optical run's main settings.

```
ENCUT = 600
NBANDS = 523
ISMEAR = 0
SIGMA = 0.2
ISPIN = 2
LDAU = True
LDAUL = -1 2 -1
LDAUU = 0.0 2.3 0.0
METAGGA = R2SCAN
LUSE_VDW = True
BPARAM = 11.95
CPARAM = 0.0093
ICHARG = 11
LOPTICS = True
OMEGAMAX = 120
NEDOS = 12001
CSHIFT = 0.01
```

#### Convergence

Bands cross the Fermi level, so there is no gap, and the free electrons screen light with a plasma energy ωp, which their velocities at the Fermi level set. A run is complete up to its top band's lowest level, measured from the Fermi level, and VASP rounds the number of bands up to suit its processors.

On the 2×2×2 mesh VASP gives this tensor of ωp², in eV²:

```
 plasma frequency squared (from intraband transitions)
       0.000       0.000       0.000
       0.000       0.000       0.000
       0.000       0.000       0.000
```

On the 3×3×2 mesh VASP gives this tensor of ωp², in eV²:

```
 plasma frequency squared (from intraband transitions)
       0.155      -0.000      -0.001
      -0.000       0.194      -0.000
      -0.001      -0.000       0.011
```

On the 4×4×2 mesh VASP gives this tensor of ωp², in eV²:

```
 plasma frequency squared (from intraband transitions)
       0.202      -0.000      -0.000
      -0.000       0.206      -0.000
      -0.000      -0.000       0.010
```

| Mesh | Distinct points | Bands | Complete to (eV) | ωp² along x (eV²) | Along y | Along z |
| --- | --- | --- | --- | --- | --- | --- |
| 2×2×2 | 6 | 540 | 23.69 | 0.00 | 0.00 | 0.00 |
| 3×3×2 | 8 | 540 | 23.53 | 0.15 | 0.19 | 0.01 |
| 4×4×2 | 14 | 540 | 23.39 | 0.20 | 0.21 | 0.01 |

A metal's sums are rough, so the meshes are averaged. Symmetry cancels the velocity at every point of the 2×2×2 mesh, so its ωp² is left out of the mean, and it takes the others'. The free electrons add −ωp² / (ω (ω + iγ)) to the tensor, with an assumed damping γ of 0.1 eV. VASP's mean ωp² is 0.130 eV², whose root is 0.36 eV.

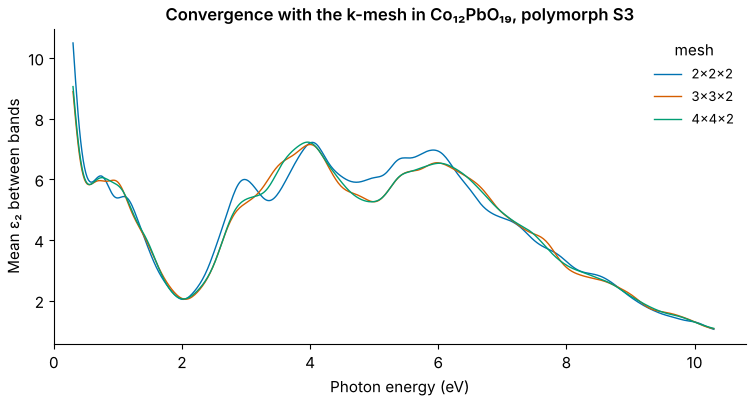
The mean ε₂ of transitions between bands on each k-mesh, as calculated, with no shift and no further smoothing.

#### The spectrum

 These are rows of VASP's imaginary part, every 0.1 eV and then every 0.5, on the 4×4×2 mesh, which has only the transitions between bands.

```
  frequency dependent IMAGINARY DIELECTRIC FUNCTION (independent particle, no local field effects) density-density
     E(ev)      X         Y         Z
    0.100000    8.748362    8.318272    7.054697
    0.200000   11.002434   10.526048   10.544755
    0.300000    8.372620    8.033871   10.758928
    0.400000    5.379778    5.147928   10.217713
    0.500000    3.638130    3.614244   10.541049
    0.600000    2.774873    3.139612   11.662198
    0.700000    2.442958    3.118937   12.509666
    0.800000    2.610037    3.278919   12.202043
    0.900000    3.180403    3.647788   10.931839
    1.000000    3.823047    4.133549    9.433198
    1.100000    4.200372    4.446164    7.942115
    1.200000    4.310567    4.473427    6.397774
    1.300000    4.385258    4.348551    5.041885
    1.400000    4.441168    4.135640    4.059695
    1.500000    4.238234    3.757789    3.352790
    1.600000    3.692509    3.266518    2.831098
    1.700000    3.016074    2.832374    2.467531
    1.800000    2.467696    2.508067    2.218116
    1.900000    2.163898    2.251888    2.058841
    2.000000    2.096911    2.068469    1.998830
    2.100000    2.208354    2.024912    2.033676
    2.200000    2.409291    2.148213    2.152189
    2.300000    2.638884    2.377585    2.365387
    2.400000    2.941734    2.663157    2.691528
    2.500000    3.414180    3.019282    3.150401
    2.600000    4.074095    3.467926    3.735244
    2.700000    4.782048    3.981012    4.346475
    2.800000    5.317466    4.458076    4.843640
    2.900000    5.582517    4.788197    5.180379
    3.000000    5.639655    4.952293    5.419813
    3.100000    5.559468    5.038367    5.636997
    3.200000    5.412514    5.158382    5.846691
    3.300000    5.382317    5.396558    6.047948
    3.400000    5.636286    5.788385    6.263180
    3.500000    6.110697    6.262760    6.463941
    3.600000    6.607911    6.688967    6.580609
    3.700000    7.010242    7.011483    6.613647
    3.800000    7.296691    7.264623    6.631992
    3.900000    7.455551    7.468722    6.660692
    4.000000    7.464880    7.565155    6.599191
    4.100000    7.329100    7.473635    6.335488
    4.200000    7.101944    7.208625    5.937825
    4.300000    6.852224    6.874179    5.572556
    4.400000    6.603237    6.540333    5.293221
    4.500000    6.351139    6.220465    5.059954
    4.600000    6.115273    5.935335    4.863878
    4.700000    5.921621    5.713403    4.724229
    4.800000    5.771809    5.563341    4.652011
    4.900000    5.646906    5.471356    4.674498
    5.000000    5.545598    5.430220    4.810834
    5.100000    5.541480    5.485506    5.023155
    5.200000    5.744931    5.687919    5.264299
    5.300000    6.111583    5.970688    5.508589
    5.400000    6.409173    6.191397    5.703799
    5.500000    6.504140    6.329638    5.807454
    5.600000    6.484806    6.460011    5.879329
    5.700000    6.444513    6.570530    6.025535
    5.800000    6.394516    6.612438    6.260342
    5.900000    6.356559    6.616270    6.492136
    6.000000    6.346246    6.616701    6.615251
    6.100000    6.341124    6.572595    6.597920
    6.200000    6.321359    6.449555    6.493356
    6.300000    6.267773    6.284287    6.360137
    6.400000    6.144230    6.119300    6.207667
    6.500000    5.938123    5.957951    6.024758
    6.600000    5.687204    5.781288    5.822779
    6.700000    5.433641    5.571141    5.617518
    6.800000    5.193971    5.348391    5.386475
    6.900000    4.990185    5.173882    5.103278
    7.000000    4.839630    5.070064    4.787741
    7.100000    4.728770    4.983707    4.486000
    7.200000    4.652211    4.867639    4.234197
    7.300000    4.610318    4.736556    4.033574
    7.400000    4.551222    4.605429    3.849946
    7.500000    4.408160    4.442598    3.658860
    7.600000    4.180025    4.223350    3.463207
    7.700000    3.916568    3.974631    3.269013
    7.800000    3.662782    3.744870    3.088244
    7.900000    3.437100    3.560967    2.942241
    8.000000    3.243343    3.411885    2.842636
    8.100000    3.093591    3.282707    2.785661
    8.200000    2.989016    3.170726    2.757266
    8.300000    2.892846    3.052920    2.745294
    8.400000    2.780947    2.913407    2.744079
    8.500000    2.678261    2.774143    2.738311
    8.600000    2.597411    2.650874    2.703681
    8.700000    2.507476    2.529175    2.626833
    8.800000    2.378577    2.390708    2.514561
    8.900000    2.219726    2.242456    2.388693
    9.000000    2.069796    2.107411    2.263702
    9.100000    1.946994    1.988173    2.133360
    9.200000    1.840459    1.874912    1.995700
    9.300000    1.742645    1.767114    1.870501
    9.400000    1.650865    1.665026    1.775568
    9.500000    1.565546    1.573137    1.710433
    9.600000    1.496044    1.505783    1.665170
    9.700000    1.443139    1.461618    1.618444
    9.800000    1.390184    1.414361    1.545166
    9.900000    1.325924    1.349486    1.443719
   10.000000    1.254031    1.277615    1.334733
   10.100000    1.181157    1.206182    1.238977
   10.200000    1.114328    1.134610    1.165103
   10.300000    1.061078    1.070850    1.107062
   10.500000    1.001730    1.007860    1.034092
   11.000000    0.975910    0.917807    1.019262
   11.500000    0.921813    0.920188    0.978573
   12.000000    0.993576    1.021480    1.096373
   12.500000    1.080143    1.110037    1.119406
   13.000000    1.174112    1.189444    1.213630
   13.500000    1.457141    1.449154    1.421094
   14.000000    1.609696    1.634476    1.666392
   14.500000    1.772771    1.780842    1.810920
   15.000000    1.792858    1.903097    1.802832
   15.500000    1.932579    1.986264    1.994785
   16.000000    2.028933    2.081463    2.031314
   16.500000    2.162798    2.151908    2.042852
   17.000000    2.213688    2.212001    2.068535
   17.500000    2.313817    2.293031    2.049186
   18.000000    2.542588    2.514412    2.137360
   18.500000    2.323078    2.296410    2.251339
   19.000000    2.096923    2.063670    2.087921
   19.500000    1.960032    1.990774    2.048971
   20.000000    1.860802    1.861599    2.046763
   20.500000    1.736790    1.754137    1.849862
   21.000000    1.718016    1.690591    1.764668
   21.500000    1.866392    1.810905    1.932221
   22.000000    1.885883    1.859606    1.891029
   22.500000    1.689433    1.714632    1.724799
   23.000000    1.461603    1.489621    1.478841
```

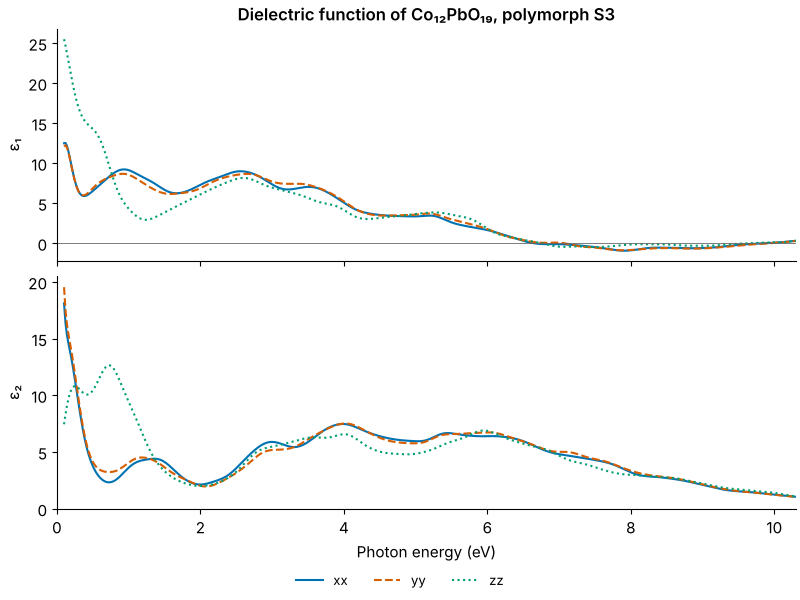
The real (top) and imaginary (bottom) diagonal parts of the dielectric tensor from independent transitions in r²SCAN+rVV10+U, with the free electrons' term. It is drawn from 0.1 eV, with the scales cut.

The table gives the tensor that results, in the axes above, each value as a mean over 0.02 eV. The complex index is n + ik = √ε, the absorption coefficient is α = 4πk/λ, and the reflectance face on is |(√ε − 1)/(√ε + 1)|². In the table n, k and α are those of the mean of the tensor's diagonal, and R is the mean over its three principal polarisations.

| Energy (eV) | ε₁ xx | ε₁ yy | ε₁ zz | ε₂ xx | ε₂ yy | ε₂ zz | n | k | α (1/µm) | R (%) |
| --- | --- | --- | --- | --- | --- | --- | --- | --- | --- | --- |
| 0.2 | 9.84 | 9.76 | 20.89 | 13.32 | 14.00 | 10.49 | 3.998 | 1.576 | 3.20 | 42.7 |
| 0.3 | 6.53 | 6.51 | 17.00 | 9.34 | 9.75 | 10.64 | 3.472 | 1.427 | 4.34 | 37.5 |
| 0.4 | 5.92 | 6.07 | 15.15 | 5.81 | 6.06 | 10.09 | 3.216 | 1.138 | 4.61 | 31.7 |
| 0.5 | 6.52 | 6.87 | 14.29 | 3.77 | 4.14 | 10.42 | 3.185 | 0.959 | 4.86 | 29.3 |
| 0.6 | 7.31 | 7.64 | 12.97 | 2.75 | 3.43 | 11.62 | 3.190 | 0.930 | 5.66 | 29.5 |
| 0.7 | 8.11 | 8.14 | 10.54 | 2.34 | 3.24 | 12.59 | 3.140 | 0.965 | 6.84 | 30.1 |
| 0.8 | 8.81 | 8.48 | 7.69 | 2.46 | 3.29 | 12.27 | 3.049 | 0.985 | 7.99 | 30.5 |
| 0.9 | 9.20 | 8.67 | 5.58 | 2.98 | 3.59 | 10.92 | 2.964 | 0.984 | 8.97 | 30.5 |
| 1.0 | 9.13 | 8.56 | 4.32 | 3.62 | 4.06 | 9.44 | 2.884 | 0.989 | 10.03 | 30.0 |
| 1.1 | 8.73 | 8.11 | 3.44 | 4.07 | 4.43 | 8.01 | 2.782 | 0.989 | 11.03 | 29.0 |
| 1.2 | 8.25 | 7.53 | 2.97 | 4.28 | 4.52 | 6.49 | 2.675 | 0.953 | 11.59 | 27.3 |
| 1.3 | 7.79 | 6.98 | 3.01 | 4.38 | 4.39 | 5.10 | 2.593 | 0.892 | 11.75 | 25.3 |
| 1.4 | 7.24 | 6.53 | 3.38 | 4.39 | 4.09 | 4.05 | 2.529 | 0.825 | 11.71 | 23.3 |
| 1.5 | 6.67 | 6.23 | 3.85 | 4.13 | 3.66 | 3.32 | 2.478 | 0.747 | 11.36 | 21.6 |
| 1.6 | 6.31 | 6.15 | 4.31 | 3.61 | 3.20 | 2.82 | 2.453 | 0.654 | 10.60 | 20.5 |
| 1.7 | 6.26 | 6.23 | 4.77 | 3.02 | 2.84 | 2.46 | 2.463 | 0.563 | 9.70 | 19.9 |
| 1.8 | 6.47 | 6.34 | 5.22 | 2.54 | 2.55 | 2.21 | 2.499 | 0.487 | 8.88 | 19.9 |
| 1.9 | 6.85 | 6.53 | 5.66 | 2.23 | 2.26 | 2.06 | 2.555 | 0.427 | 8.23 | 20.3 |
| 2.0 | 7.30 | 6.87 | 6.11 | 2.13 | 2.02 | 2.01 | 2.630 | 0.391 | 7.93 | 21.0 |
| 2.1 | 7.72 | 7.34 | 6.55 | 2.23 | 1.97 | 2.06 | 2.711 | 0.385 | 8.19 | 22.1 |
| 2.2 | 8.06 | 7.78 | 6.96 | 2.42 | 2.13 | 2.20 | 2.786 | 0.404 | 9.00 | 23.1 |
| 2.3 | 8.38 | 8.11 | 7.35 | 2.66 | 2.42 | 2.43 | 2.853 | 0.439 | 10.23 | 24.1 |
| 2.4 | 8.72 | 8.36 | 7.72 | 3.02 | 2.77 | 2.77 | 2.916 | 0.489 | 11.90 | 25.1 |
| 2.5 | 8.95 | 8.54 | 8.03 | 3.57 | 3.16 | 3.26 | 2.970 | 0.561 | 14.21 | 26.1 |
| 2.6 | 8.98 | 8.65 | 8.16 | 4.22 | 3.62 | 3.90 | 3.004 | 0.651 | 17.16 | 27.0 |
| 2.7 | 8.79 | 8.64 | 8.02 | 4.85 | 4.15 | 4.56 | 3.008 | 0.751 | 20.56 | 27.7 |
| 2.8 | 8.43 | 8.43 | 7.66 | 5.39 | 4.68 | 5.06 | 2.982 | 0.846 | 24.00 | 28.0 |
| 2.9 | 7.92 | 8.06 | 7.25 | 5.77 | 5.04 | 5.33 | 2.930 | 0.918 | 26.97 | 28.1 |
| 3.0 | 7.35 | 7.70 | 6.94 | 5.89 | 5.18 | 5.47 | 2.873 | 0.959 | 29.17 | 27.8 |
| 3.1 | 6.91 | 7.49 | 6.71 | 5.78 | 5.21 | 5.61 | 2.828 | 0.978 | 30.74 | 27.6 |
| 3.2 | 6.72 | 7.42 | 6.48 | 5.56 | 5.26 | 5.77 | 2.802 | 0.987 | 32.01 | 27.4 |
| 3.3 | 6.78 | 7.44 | 6.25 | 5.44 | 5.42 | 5.93 | 2.797 | 1.000 | 33.45 | 27.5 |
| 3.4 | 6.95 | 7.43 | 6.00 | 5.55 | 5.73 | 6.11 | 2.803 | 1.033 | 35.61 | 27.9 |
| 3.5 | 7.04 | 7.30 | 5.66 | 5.88 | 6.11 | 6.25 | 2.801 | 1.086 | 38.52 | 28.4 |
| 3.6 | 6.96 | 7.05 | 5.31 | 6.34 | 6.49 | 6.29 | 2.784 | 1.145 | 41.77 | 28.8 |
| 3.7 | 6.67 | 6.72 | 5.05 | 6.81 | 6.83 | 6.26 | 2.756 | 1.203 | 45.12 | 29.2 |
| 3.8 | 6.21 | 6.32 | 4.87 | 7.18 | 7.14 | 6.29 | 2.720 | 1.263 | 48.66 | 29.5 |
| 3.9 | 5.66 | 5.82 | 4.61 | 7.41 | 7.38 | 6.45 | 2.669 | 1.326 | 52.43 | 29.8 |
| 4.0 | 5.07 | 5.24 | 4.15 | 7.47 | 7.51 | 6.57 | 2.595 | 1.384 | 56.11 | 30.0 |
| 4.1 | 4.51 | 4.62 | 3.59 | 7.35 | 7.45 | 6.43 | 2.499 | 1.416 | 58.84 | 29.8 |
| 4.2 | 4.08 | 4.11 | 3.18 | 7.10 | 7.21 | 6.04 | 2.404 | 1.410 | 60.03 | 29.1 |
| 4.3 | 3.82 | 3.75 | 3.04 | 6.82 | 6.87 | 5.60 | 2.332 | 1.379 | 60.09 | 28.2 |
| 4.4 | 3.65 | 3.55 | 3.06 | 6.59 | 6.54 | 5.26 | 2.285 | 1.341 | 59.81 | 27.3 |
| 4.5 | 3.53 | 3.46 | 3.16 | 6.40 | 6.26 | 5.03 | 2.256 | 1.306 | 59.59 | 26.6 |
| 4.6 | 3.46 | 3.45 | 3.27 | 6.24 | 6.04 | 4.91 | 2.242 | 1.278 | 59.58 | 26.1 |
| 4.7 | 3.41 | 3.47 | 3.36 | 6.12 | 5.90 | 4.85 | 2.235 | 1.258 | 59.92 | 25.7 |
| 4.8 | 3.38 | 3.50 | 3.43 | 6.04 | 5.82 | 4.81 | 2.233 | 1.244 | 60.53 | 25.5 |
| 4.9 | 3.36 | 3.53 | 3.54 | 5.99 | 5.78 | 4.80 | 2.236 | 1.235 | 61.34 | 25.4 |
| 5.0 | 3.35 | 3.57 | 3.66 | 5.96 | 5.77 | 4.85 | 2.245 | 1.230 | 62.34 | 25.4 |
| 5.1 | 3.41 | 3.66 | 3.76 | 5.98 | 5.84 | 4.97 | 2.266 | 1.235 | 63.82 | 25.6 |
| 5.2 | 3.45 | 3.71 | 3.83 | 6.16 | 6.07 | 5.15 | 2.293 | 1.263 | 66.56 | 26.3 |
| 5.3 | 3.32 | 3.56 | 3.84 | 6.45 | 6.36 | 5.40 | 2.304 | 1.317 | 70.77 | 27.2 |
| 5.4 | 2.97 | 3.26 | 3.75 | 6.65 | 6.53 | 5.68 | 2.285 | 1.376 | 75.32 | 28.0 |
| 5.5 | 2.60 | 2.99 | 3.57 | 6.65 | 6.57 | 5.92 | 2.250 | 1.418 | 79.03 | 28.5 |
| 5.6 | 2.34 | 2.77 | 3.39 | 6.56 | 6.60 | 6.10 | 2.219 | 1.446 | 82.08 | 28.8 |
| 5.7 | 2.15 | 2.55 | 3.21 | 6.48 | 6.64 | 6.33 | 2.195 | 1.477 | 85.32 | 29.2 |
| 5.8 | 1.98 | 2.31 | 2.92 | 6.42 | 6.67 | 6.64 | 2.168 | 1.516 | 89.15 | 29.8 |
| 5.9 | 1.82 | 2.06 | 2.42 | 6.39 | 6.70 | 6.87 | 2.130 | 1.561 | 93.37 | 30.4 |
| 6.0 | 1.64 | 1.77 | 1.83 | 6.40 | 6.73 | 6.87 | 2.078 | 1.604 | 97.52 | 31.0 |
| 6.1 | 1.41 | 1.41 | 1.33 | 6.40 | 6.70 | 6.65 | 2.014 | 1.635 | 101.06 | 31.5 |
| 6.2 | 1.14 | 1.06 | 1.00 | 6.36 | 6.55 | 6.37 | 1.947 | 1.651 | 103.72 | 31.7 |
| 6.3 | 0.86 | 0.79 | 0.78 | 6.28 | 6.34 | 6.12 | 1.886 | 1.657 | 105.79 | 31.9 |
| 6.4 | 0.58 | 0.58 | 0.60 | 6.15 | 6.14 | 5.92 | 1.828 | 1.660 | 107.69 | 32.0 |
| 6.5 | 0.30 | 0.39 | 0.43 | 5.96 | 5.94 | 5.74 | 1.769 | 1.661 | 109.40 | 32.1 |
| 6.6 | 0.08 | 0.22 | 0.28 | 5.69 | 5.72 | 5.57 | 1.710 | 1.654 | 110.65 | 32.1 |
| 6.7 | -0.06 | 0.09 | 0.11 | 5.41 | 5.47 | 5.42 | 1.655 | 1.640 | 111.39 | 32.0 |
| 6.8 | -0.11 | 0.05 | -0.09 | 5.14 | 5.23 | 5.25 | 1.606 | 1.621 | 111.75 | 31.8 |
| 6.9 | -0.12 | 0.07 | -0.30 | 4.94 | 5.07 | 5.00 | 1.564 | 1.600 | 111.89 | 31.5 |
| 7.0 | -0.12 | 0.07 | -0.43 | 4.81 | 5.02 | 4.68 | 1.530 | 1.581 | 112.19 | 31.3 |
| 7.1 | -0.16 | -0.04 | -0.45 | 4.71 | 5.01 | 4.38 | 1.498 | 1.569 | 112.91 | 31.2 |
| 7.2 | -0.22 | -0.24 | -0.41 | 4.61 | 4.92 | 4.17 | 1.463 | 1.560 | 113.81 | 31.2 |
| 7.3 | -0.30 | -0.41 | -0.40 | 4.51 | 4.73 | 4.02 | 1.426 | 1.550 | 114.65 | 31.2 |
| 7.4 | -0.38 | -0.49 | -0.44 | 4.41 | 4.52 | 3.86 | 1.387 | 1.537 | 115.29 | 31.2 |
| 7.5 | -0.48 | -0.54 | -0.48 | 4.29 | 4.38 | 3.67 | 1.349 | 1.524 | 115.83 | 31.2 |
| 7.6 | -0.60 | -0.65 | -0.46 | 4.17 | 4.25 | 3.46 | 1.310 | 1.511 | 116.40 | 31.2 |
| 7.7 | -0.74 | -0.77 | -0.40 | 4.01 | 4.06 | 3.27 | 1.265 | 1.495 | 116.69 | 31.2 |
| 7.8 | -0.87 | -0.86 | -0.31 | 3.78 | 3.82 | 3.13 | 1.217 | 1.470 | 116.22 | 31.1 |
| 7.9 | -0.93 | -0.88 | -0.22 | 3.50 | 3.57 | 3.04 | 1.175 | 1.434 | 114.84 | 30.7 |
| 8.0 | -0.89 | -0.84 | -0.16 | 3.21 | 3.35 | 2.99 | 1.143 | 1.392 | 112.87 | 30.0 |
| 8.1 | -0.77 | -0.78 | -0.13 | 2.99 | 3.17 | 2.95 | 1.124 | 1.351 | 110.88 | 29.1 |
| 8.2 | -0.64 | -0.71 | -0.13 | 2.88 | 3.03 | 2.90 | 1.115 | 1.317 | 109.47 | 28.2 |
| 8.3 | -0.56 | -0.65 | -0.13 | 2.83 | 2.93 | 2.85 | 1.108 | 1.294 | 108.86 | 27.6 |
| 8.4 | -0.55 | -0.61 | -0.13 | 2.78 | 2.85 | 2.80 | 1.098 | 1.279 | 108.92 | 27.3 |
| 8.5 | -0.56 | -0.61 | -0.16 | 2.71 | 2.78 | 2.76 | 1.082 | 1.270 | 109.38 | 27.3 |
| 8.6 | -0.57 | -0.62 | -0.21 | 2.62 | 2.69 | 2.70 | 1.059 | 1.261 | 109.96 | 27.4 |
| 8.7 | -0.60 | -0.65 | -0.27 | 2.52 | 2.58 | 2.60 | 1.027 | 1.250 | 110.21 | 27.6 |
| 8.8 | -0.62 | -0.67 | -0.30 | 2.39 | 2.45 | 2.47 | 0.991 | 1.231 | 109.78 | 27.7 |
| 8.9 | -0.62 | -0.67 | -0.31 | 2.25 | 2.30 | 2.35 | 0.955 | 1.203 | 108.56 | 27.6 |
| 9.0 | -0.60 | -0.65 | -0.31 | 2.10 | 2.15 | 2.23 | 0.922 | 1.170 | 106.76 | 27.3 |
| 9.1 | -0.56 | -0.61 | -0.30 | 1.95 | 2.00 | 2.09 | 0.890 | 1.132 | 104.37 | 26.7 |
| 9.2 | -0.49 | -0.54 | -0.26 | 1.81 | 1.86 | 1.96 | 0.864 | 1.085 | 101.17 | 25.8 |
| 9.3 | -0.40 | -0.46 | -0.19 | 1.68 | 1.74 | 1.85 | 0.849 | 1.035 | 97.53 | 24.5 |
| 9.4 | -0.30 | -0.38 | -0.12 | 1.59 | 1.64 | 1.77 | 0.843 | 0.988 | 94.11 | 23.0 |
| 9.5 | -0.20 | -0.29 | -0.06 | 1.54 | 1.55 | 1.70 | 0.843 | 0.947 | 91.18 | 21.6 |
| 9.6 | -0.13 | -0.21 | -0.02 | 1.49 | 1.49 | 1.64 | 0.845 | 0.913 | 88.82 | 20.3 |
| 9.7 | -0.09 | -0.14 | 0.03 | 1.45 | 1.44 | 1.59 | 0.843 | 0.883 | 86.84 | 19.4 |
| 9.8 | -0.04 | -0.09 | 0.06 | 1.38 | 1.37 | 1.53 | 0.837 | 0.852 | 84.67 | 18.4 |
| 9.9 | 0.01 | -0.03 | 0.09 | 1.31 | 1.30 | 1.47 | 0.832 | 0.819 | 82.14 | 17.4 |
| 10.0 | 0.07 | 0.04 | 0.10 | 1.25 | 1.23 | 1.40 | 0.825 | 0.783 | 79.36 | 16.4 |
| 10.1 | 0.13 | 0.11 | 0.13 | 1.18 | 1.17 | 1.29 | 0.819 | 0.740 | 75.75 | 15.1 |
| 10.2 | 0.21 | 0.19 | 0.20 | 1.11 | 1.11 | 1.17 | 0.821 | 0.688 | 71.12 | 13.3 |
| 10.5 | 0.48 | 0.46 | 0.55 | 1.00 | 1.01 | 1.05 | 0.904 | 0.564 | 60.06 | 8.3 |
| 11.0 | 0.76 | 0.77 | 0.79 | 0.99 | 0.94 | 1.03 | 1.008 | 0.490 | 54.62 | 5.6 |
| 11.5 | 1.02 | 1.04 | 1.10 | 0.94 | 0.94 | 1.01 | 1.115 | 0.433 | 50.43 | 4.3 |
| 12.0 | 1.23 | 1.25 | 1.22 | 1.02 | 1.05 | 1.10 | 1.196 | 0.442 | 53.74 | 4.7 |
| 12.5 | 1.40 | 1.39 | 1.39 | 1.04 | 1.07 | 1.09 | 1.255 | 0.426 | 54.03 | 4.7 |
| 13.0 | 1.70 | 1.66 | 1.59 | 1.17 | 1.18 | 1.19 | 1.356 | 0.435 | 57.34 | 5.5 |
| 13.5 | 1.67 | 1.69 | 1.74 | 1.46 | 1.47 | 1.38 | 1.402 | 0.512 | 70.06 | 7.0 |
| 14.0 | 1.67 | 1.66 | 1.75 | 1.61 | 1.62 | 1.60 | 1.420 | 0.568 | 80.55 | 8.1 |
| 14.5 | 1.66 | 1.75 | 1.59 | 1.82 | 1.80 | 1.82 | 1.437 | 0.630 | 92.63 | 9.3 |
| 15.0 | 1.53 | 1.57 | 1.63 | 1.85 | 1.97 | 1.89 | 1.424 | 0.669 | 101.75 | 9.9 |
| 15.5 | 1.52 | 1.44 | 1.40 | 1.89 | 1.95 | 2.05 | 1.396 | 0.703 | 110.38 | 10.4 |
| 16.0 | 1.49 | 1.38 | 1.25 | 2.05 | 2.11 | 2.03 | 1.388 | 0.743 | 120.45 | 11.3 |
| 16.5 | 1.27 | 1.20 | 1.19 | 2.15 | 2.13 | 2.04 | 1.351 | 0.780 | 130.44 | 11.9 |
| 17.0 | 1.23 | 1.18 | 1.07 | 2.14 | 2.15 | 2.03 | 1.334 | 0.789 | 136.01 | 12.1 |
| 17.5 | 1.18 | 1.10 | 1.06 | 2.30 | 2.27 | 2.01 | 1.337 | 0.821 | 145.68 | 12.8 |
| 18.0 | 0.81 | 0.79 | 1.01 | 2.59 | 2.54 | 2.14 | 1.312 | 0.922 | 168.30 | 15.3 |
| 18.5 | 0.45 | 0.43 | 0.75 | 2.30 | 2.28 | 2.30 | 1.205 | 0.952 | 178.58 | 16.5 |
| 19.0 | 0.29 | 0.28 | 0.51 | 2.09 | 2.08 | 2.09 | 1.113 | 0.938 | 180.54 | 16.7 |
| 19.5 | 0.28 | 0.30 | 0.46 | 1.97 | 1.98 | 2.10 | 1.093 | 0.922 | 182.26 | 16.5 |
| 20.0 | 0.17 | 0.19 | 0.30 | 1.89 | 1.88 | 1.98 | 1.037 | 0.925 | 187.45 | 17.1 |
| 20.5 | 0.18 | 0.16 | 0.23 | 1.72 | 1.74 | 1.83 | 0.991 | 0.890 | 184.95 | 16.7 |
| 21.0 | 0.28 | 0.25 | 0.31 | 1.68 | 1.66 | 1.79 | 1.003 | 0.852 | 181.28 | 15.3 |
| 21.5 | 0.17 | 0.18 | 0.13 | 1.86 | 1.82 | 1.92 | 1.009 | 0.926 | 201.76 | 17.5 |
| 22.0 | -0.06 | -0.03 | -0.04 | 1.85 | 1.81 | 1.82 | 0.944 | 0.967 | 215.63 | 19.9 |
| 22.5 | -0.29 | -0.26 | -0.28 | 1.68 | 1.71 | 1.71 | 0.849 | 0.999 | 227.91 | 23.1 |
| 23.0 | -0.36 | -0.37 | -0.29 | 1.46 | 1.47 | 1.47 | 0.764 | 0.960 | 223.88 | 24.2 |

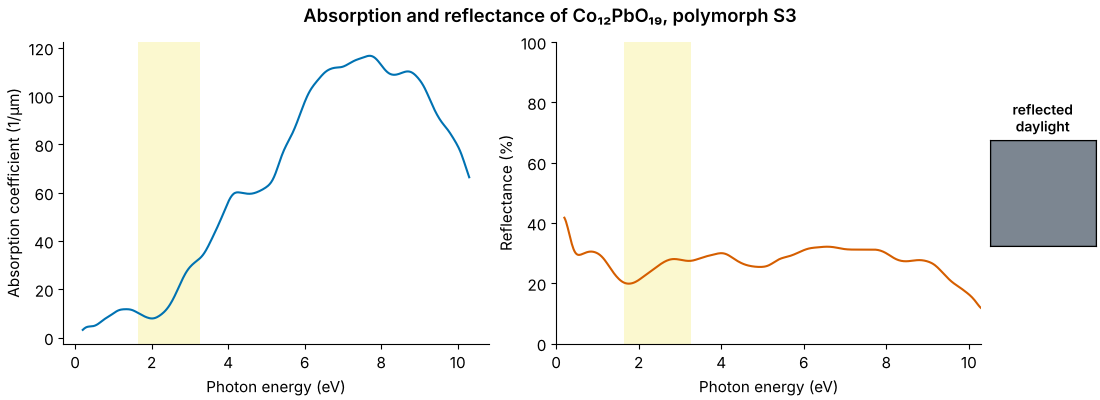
The absorption coefficient of the mean permittivity (left), and the reflectance face on as a mean over polarisations, smoothed by 0.05 eV (middle). Yellow marks the visible range. The square is the colour of reflected daylight.

Reflected daylight has the CIELAB coordinates L* 56, a* -2, b* -7, which is grey.

These are the most prominent peaks of the mean ε₂ between bands below 10 eV, after smoothing by 0.1 eV.

| Energy (eV) | ε₂ |
| --- | --- |
| 4.00 | 7.09 |
| 5.96 | 6.63 |

#### Energy loss and films

A fast electron loses energy in proportion to −Im(1/ε), which peaks at a plasmon, where ε₁ passes through zero. A peak at which ε₁ stays far from zero comes from transitions between bands, and the main plasmon can lie above the range shown. Local fields, which are left out, move such peaks.

A free-standing film of thickness d passes the share |(1 − r²) e^(iδ) / (1 − r² e^(2iδ))|² of the light, with r = (√ε − 1)/(√ε + 1) and δ = 2π √ε d/λ. The table gives it in %, for the mean permittivity.

| Wavelength (nm) | 5 nm | 20 nm | 50 nm |
| --- | --- | --- | --- |
| 193 | 44.8 | 9.1 | 0.4 |
| 248 | 54.4 | 18.0 | 3.3 |
| 355 | 60.2 | 22.4 | 9.2 |
| 405 | 65.6 | 26.4 | 13.2 |
| 486 | 76.7 | 36.0 | 22.5 |
| 589 | 87.6 | 54.1 | 31.2 |
| 656 | 89.0 | 59.6 | 34.2 |
| 1064 | 85.7 | 55.6 | 29.4 |
| 1550 | 88.4 | 61.6 | 34.0 |
| 2500 | 92.5 | 72.9 | 46.8 |

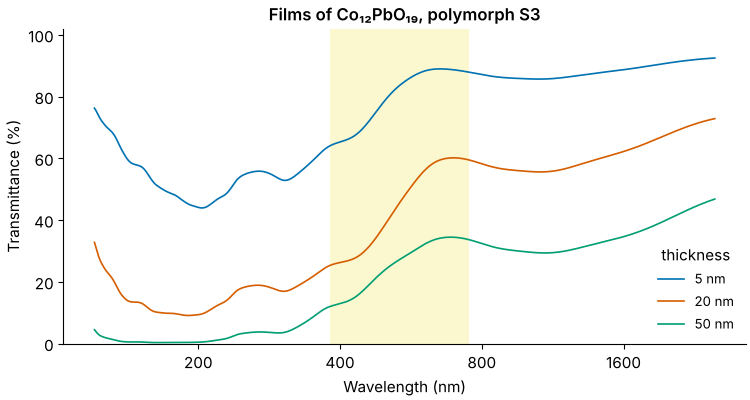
The transmittance of free-standing films of fine grains. Yellow marks the visible range.

#### Error bars

Each value was found again on each mesh alone. Its error bar is their standard deviation. The meshes are close to each other, and all have the same count along a₃, so that covers only part of the sampling's error, and not the smearing, the functional or the assumed damping.

|  | Value | 2×2×2 | 3×3×2 | 4×4×2 | ± |
| --- | --- | --- | --- | --- | --- |
| Plasma energy of the free electrons, as a root mean square (eV) | 0.36 | left out | 0.35 | 0.37 | 0.02 |
| Least principal plasma energy (eV) | 0.10 | left out | 0.10 | 0.10 | 0.00 |
| Greatest principal plasma energy (eV) | 0.45 | left out | 0.44 | 0.45 | 0.01 |
| Reflectance at 193 nm (%) | 32.0 | 32.8 | 31.6 | 31.8 | 0.7 |
| Reflectance at 450 nm (%) | 27.9 | 28.6 | 27.5 | 27.6 | 0.6 |
| Reflectance at 589 nm (%) | 22.1 | 22.7 | 21.8 | 21.9 | 0.5 |
| Reflectance at 1550 nm (%) | 30.5 | 30.1 | 30.8 | 30.7 | 0.4 |

#### Limits

The filling is smeared by 0.2 eV, which lowers the plasma energy of a band not much wider than that. The error bars don't cover it.

Along an axis with only two k-points symmetry can cancel the velocity, so VASP's plasma energy along it is probably too low, and a value near zero isn't a result.

n, k, α, the loss function and the films use the plain mean of ε, which is rough wherever ε₁ has unlike signs along the axes.



Further known sources of error: the limited number of empty bands.
